# Simulated properties of BaEuZnBr6, polymorph F1

The nominal charges in BaEuZnBr6 are Ba +2, Eu +2, Zn +2 and Br -1. A structure search gave the polymorphs and their orderings their names. “The learned potential” is the interatomic potential of that search. Our DFT code, like VASP, is a plane-wave DFT code. r²SCAN+EpsX is a hybrid whose share of exact exchange is set by the crystal's calculated ε∞. These logs supplement a report on the compound, whose other calculations supply the inputs that aren't derived here.

S2, one ordering of polymorph F1, as relaxed in r²SCAN+rVV10 with no U, in fractional coordinates:
P-1; a 10.535, b 10.633, c 11.915, α 77.0, β 64.4, γ 89.9
Ba 2i 0.968 0.920 0.314
Ba 2i 0.468 0.920 0.316
Eu 2i 0.544 0.580 0.674
Eu 2i 0.047 0.579 0.673
Zn 2i 0.069 0.271 0.937
Zn 2i 0.429 0.242 0.064
Br 2i 0.458 0.697 0.167
Br 2i 0.044 0.781 0.832
Br 2i 0.120 0.862 0.502
Br 2i 0.382 0.626 0.505
Br 2i 0.713 0.599 0.846
Br 2i 0.809 0.911 0.129
Br 2i 0.367 0.126 0.500
Br 2i 0.134 0.392 0.493
Br 2i 0.598 0.227 0.154
Br 2i 0.902 0.301 0.845
Br 2i 0.310 0.025 0.132
Br 2i 0.210 0.477 0.847
Ba has 8 Br at 3.22–3.45 Å; Eu has 8 Br at 3.07–3.27 Å; Zn has 4 Br at 2.39–2.43 Å.
By those neighbours, the Ba polyhedra share edges with one another and form chains; the Eu polyhedra share edges with one another and form chains; no two Zn share an anion. All the bonds between cations and anions together form a three-dimensional network.

A calculation below may use another cell or other axes, or relax the structure again.

## Magnetism of BaEuZnBr6, polymorph F1

These runs look for the magnetic ground state. They fix a Hubbard U, try several fillings of the open shells, and go on to compare spin orders where there are any to compare.

Starting structure, polymorph F1 (state S2), as r²SCAN+rVV10 relaxed it
atoms  volume (Å³ an atom)
36     32.386

Mean energy of the shell's filled levels (eV), polymorph F1, and the U at which r²SCAN+U meets HSE06: U in + (HSE06 − at U in) / (at U in + 1 − at U in)
element  measured from                       HSE06  at U in  at U in + 1  U (eV)
Eu       the mean of the filled Br p levels  3.113  2.539    2.041        2.85

Mean energy of the shell's filled levels (eV), polymorph F1, and the U at which r²SCAN+U meets HSE06: U in + (HSE06 − at U in) / (at U in + 1 − at U in)
element  measured from                       HSE06  at U in  at U in + 1  U (eV)
Eu       the mean of the filled Br p levels  3.113  3.111    2.614        2.85

U by element, polymorph F1. The U used comes from the state before the last search, as the mean over that element's sites, and the last column is how far it moves when recalculated in that search's lowest state
element  U used (eV)  from              change (eV)
Eu       2.85         matched to HSE06  0.0

Occupation-matrix control in r²SCAN+U, polymorph F1, Eu with 7 electrons: 1 of 1 starts converged (its two orbital bases give 1 distinct high-spin filling), and the lowest 1 are listed
start                                              above lowest (eV an ion)  gap (eV)  moments (μB)
↑ x3 y3 z3 x(y2-z2) y(z2-x2) z(x2-y2) xyz, ↓ none  0.0000                    2.62      Eu |m| 6.93 to 6.93

Our DFT code, U-ramping in r²SCAN+U, polymorph F1 (some columns)
ramp step   1: up U = 0.0000 eV  F+E_penalty+E_count = -139380.33218127 eV  (n_scf = 23, accepted)
ramp step   2: up U = 0.2500 eV  F+E_penalty+E_count = -139380.31650629 eV  (n_scf = 9, accepted)
ramp step   3: up U = 0.5000 eV  F+E_penalty+E_count = -139380.30140984 eV  (n_scf = 9, accepted)
ramp step   4: up U = 1.0000 eV  F+E_penalty+E_count = -139380.27275439 eV  (n_scf = 9, accepted)
ramp step   5: up U = 1.5000 eV  F+E_penalty+E_count = -139380.24588654 eV  (n_scf = 9, accepted)
ramp step   6: up U = 2.2500 eV  F+E_penalty+E_count = -139380.20841376 eV  (n_scf = 9, accepted)
ramp step   7: up U = 2.8500 eV  F+E_penalty+E_count = -139380.18052336 eV  (n_scf = 8, accepted)

The routes to the ground state at that U, polymorph F1. Each is named for its start, which the run is free to leave. The fillings tried have the nominal charge's count of electrons, or one within an electron of it. Where none of them beat the state that the search began with, an element's lowest filling is that state's
route                          E (eV)         gap (eV)  moments (μB)
lowest of all                  -139380.18052  2.615     Eu +6.93,+6.93,+6.93,+6.93
each element's lowest filling  -139380.18052  2.616     Eu +6.93,+6.93,+6.93,+6.93
Our code's search              -139380.18052  2.615     Eu +6.93,+6.93,+6.93,+6.93
U-ramping                      -139380.18052  2.615     Eu +6.93,+6.93,+6.93,+6.93

The state that goes on, after relaxation of the cell and atoms in r²SCAN+U+D4, polymorph F1
state      atoms  volume (Å³ an atom)  space group  E (eV)         gap (eV)  moments (μB)
filling 1  36     32.896               P-1          -139383.41955  2.655     Eu +6.94,+6.93,+6.93,+6.94

The primitive cell to which the supercells and wavevectors below refer, and its spins, polymorph F1
a =  10.5998   0.0014  -0.0191  (Å; length 10.600)
b =   0.0116  10.6747   0.0042  (Å; length 10.675)
c =   5.1805   2.6846  10.4581  (Å; length 11.976)
element  fractional position   moment (μB)
Eu       0.4543 0.4214 0.8261  +6.94
Eu       0.0443 0.5803 0.1739  +6.93
Eu       0.9562 0.4204 0.8255  +6.93
Eu       0.5462 0.5793 0.1734  +6.94

Collinear spin orders in r²SCAN+U, polymorph F1: the lowest 14 of 25, each against parallel spins in its own supercell (rows of the matrix on the primitive cell)
supercell    spins     above parallel (meV a primitive cell)  gap (eV)
100/020/001  uuuudddd  0.013                                  2.70
100/010/002  ududdudu  0.023                                  2.70
100/011/002  ududdudu  0.037                                  2.70
101/010/002  ududdudu  0.954                                  2.70
200/010/001  uuuudddd  0.972                                  2.71
110/020/001  uuuudddd  0.978                                  2.71
101/010/002  udduduud  0.980                                  2.70
110/020/001  uudddduu  1.005                                  2.71
100/010/002  uuuudddd  1.350                                  2.70
100/011/002  uuuudddd  1.351                                  2.70
100/020/001  ududdudu  1.366                                  2.71
100/010/001  udud      1.368                                  2.70
200/010/001  ududdudu  1.628                                  2.71
110/020/001  ududdudu  1.630                                  2.71

The order that is called the lowest from here on, polymorph F1
uuuu in 100/010/001

Heisenberg fit, E = −Σ J s·s′ over pairs of unit spins within 9.76 Å, polymorph F1: 25 orders, rms energy 1.487 meV, rms miss of an order that is left out 0.009 meV
pair   distance (Å)  pairs a cell  J (meV)  error (meV)
Eu–Eu  5.16–5.16     2             0.168    0.001
Eu–Eu  5.27–5.28     4             0.152    0.001
Eu–Eu  5.32–5.32     2             0.157    0.001
Eu–Eu  7.24–7.24     2             0.004    0.001
Eu–Eu  7.41–7.41     2             0.002    0.001
Eu–Eu  9.02–9.02     1             0.013    0.001
Eu–Eu  9.06–9.06     1             0.015    0.001
Eu–Eu  9.19–9.19     2             0.002    0.001
Eu–Eu  9.22–9.23     3             0.002    0.001
Eu–Eu  9.26–9.26     1             0.001    0.001

Our DFT code, HSE06, polymorph F1, the lowest order, run in supercell 100/010/002
Crystal: 72 atoms, lattice volume = 2368.531 Å³
Magnetization: 56.0000 μB (352.0000 up, 296.0000 down)
Absolute magnetization: 56.7730 μB (∫|ρ↑−ρ↓|, with the PAW one-centre terms)
E sigma→0 (E₀):  -278153.060797 eV

Our DFT code, HSE06, polymorph F1, a rival (ududdudu in 100/010/002), run in supercell 100/010/002
Crystal: 72 atoms, lattice volume = 2368.531 Å³
Magnetization: 0.0000 μB (324.0000 up, 324.0000 down)
Absolute magnetization: 56.7708 μB (∫|ρ↑−ρ↓|, with the PAW one-centre terms)
E sigma→0 (E₀):  -278153.060790 eV

That rival above the lowest order, polymorph F1. It is the closest among the orders that fit one supercell with the lowest, kept their moments before the hybrid and differ from it in the fitted pairs' alignments. The hybrid's difference is rounded to a hundredth of a meV
functional  meV a primitive cell
r²SCAN+U    0.023
HSE06       0.000
other orders that lie below that rival in r²SCAN+U and weren't run in HSE06: 1, the nearest within 0.013 meV of the lowest

Classical Monte Carlo on the fitted couplings, without anisotropy, polymorph F1. The order parameter m is the root of the spins' share in their strongest wavevector, and the other columns are the largest cell's. χ is from the net moment's mean square with nothing subtracted, so in a cell with a net moment it grows with the cell
T (K)  m, 384 spins  m, 1152 spins  m, 4000 spins  C (k_B a spin)  χ (μB/T a spin)  net moment / saturation  wavevector
0.169  0.861         0.866          0.871          0.91            1.94e+05         0.871                    0 0 0
0.224  0.836         0.815          0.812          0.84            1.27e+05         0.812                    0 0 0
0.297  0.761         0.743          0.709          1.07            7.29e+04         0.709                    0 0 0
0.394  0.556         0.677          0.630          1.04            4.35e+04         0.630                    0 0 0
0.523  0.490         0.498          0.477          1.02            1.89e+04         0.477                    0 0 0
0.695  0.438         0.318          0.224          1.11            1.18e+03         0.130                    0 0.1 0
0.922  0.370         0.249          0.155          0.94            370              0.082                    0 0.1 0.1
1.22   0.311         0.210          0.122          1.20            116              0.053                    0 0.1 0

Peaks in that Monte Carlo, polymorph F1
spins  peak of m's variance (K)  maximum of smoothed C (K)  its height (k_B a spin)
384    0.48                      1.22                       1.24
1152   0.55                      0.922                      1.27
4000   0.55                      0.8                        1.22
peak of m's variance for 8 sets of couplings drawn from the fit's errors, each cooled through half as many temperatures, 384 spins (K): 0.51, 0.52, 0.46, 0.46, 0.49, 0.46, 0.53, 0.38
their standard deviation (K): 0.05
m at the lowest temperature (0.0507 K), from the smallest cell to the largest: 0.960, 0.964, 0.961
the largest cell's strongest wavevector at the 34 temperatures below the peak: 0 0 0 at 34
its highest m there: 0.961

The lowest order after its own relaxation in r²SCAN+U+D4, polymorph F1
state         atoms  volume (Å³ an atom)  space group  E (eV)         gap (eV)  moments (μB)
lowest order  36     32.896               P-1          -139383.41955  2.655     Eu +6.94,+6.93,+6.93,+6.94



Our DFT code, the lowest of the runs with spin–orbit coupling, polymorph F1. Fully relativistic potentials give this energy a zero of its own
Magnetization: |M| = 27.9034 μB,  M = (+9.4233, +5.8348, +25.6077) μB
E sigma→0 (E₀):  -139162.586726 eV
--- Hubbard shell moments (per corrected site; Tr N in electrons; μ in μ_B) ---
  shell 0 (Eu): Tr N=7.0068  μ_S=(+2.3498, +1.4550, +6.3856)  μ_L=(+0.0028, +0.0017, +0.0074)  μ=(+2.3526, +1.4567, +6.3930)
  shell 1 (Eu): Tr N=7.0066  μ_S=(+2.3497, +1.4549, +6.3854)  μ_L=(+0.0027, +0.0018, +0.0074)  μ=(+2.3525, +1.4567, +6.3929)
  shell 2 (Eu): Tr N=7.0066  μ_S=(+2.3497, +1.4549, +6.3854)  μ_L=(+0.0027, +0.0018, +0.0074)  μ=(+2.3525, +1.4567, +6.3929)
  shell 3 (Eu): Tr N=7.0068  μ_S=(+2.3498, +1.4550, +6.3855)  μ_L=(+0.0028, +0.0017, +0.0074)  μ=(+2.3526, +1.4567, +6.3930)

Our DFT code, high-frequency dielectric tensor by linear response in HSE06, polymorph F1, and the hybrid's share of exact exchange
  3.240   -0.003    0.031
 -0.003    3.311   -0.001
  0.031   -0.001    3.307
3 / trace = 3 / 9.858 = 0.304

On the structure relaxed in r2SCAN+EpsX+D4, polymorph F1 (36 atoms, P-1, 32.747 Å³ an atom). The gaps are between the points of a coarse k-mesh, and so are upper limits
method and order              E (eV)         gap (eV)  net moment (μB)  moments (μB)
r2SCAN+EpsX+D4, lowest order  -139355.58175  5.247     28.0             Eu +6.96,+6.96,+6.96,+6.96
HSE06+D4, lowest order        -139084.66753  3.412     28.0             Eu +6.94,+6.94,+6.94,+6.94

The lowest order's own cell after that relaxation, and its moments over 0.3 μB, polymorph F1
a =  10.5912   0.0048   0.0194  (Å; length 10.591)
b =   0.0151  10.6342   0.0056  (Å; length 10.634)
c =   5.2152   2.6774  10.4781  (Å; length 12.007)
element  fractional position   moment (μB)
Eu       0.4555 0.4210 0.8258  +6.96
Eu       0.0426 0.5809 0.1745  +6.96
Eu       0.9580 0.4198 0.8250  +6.96
Eu       0.5450 0.5796 0.1736  +6.96

### Limits

An order is the lowest only among the collinear ones that were tried, and on the one state of the open shells that they started from. Any temperature is for classical spins with fitted couplings. For an open f shell that isn't half filled, those leave out the shell's large anisotropy, and the temperature is no prediction.

## Charges and bonding of BaEuZnBr6 in polymorph F1

Values are for ordering S2 (P-1) alone. It stands for 98% of this polymorph's weight at 300 K, which includes any orderings that have no DFT of their own.

Bader's analysis divides space at the surfaces across which the electron density has no gradient, so that each nucleus has a basin. The basins were found in the density of all electrons, rebuilt from the projector-augmented waves, with the weights of Yu and Trinkle in critic2. The smooth valence density was then added up in them, since a grid can't resolve the cusps at the nuclei.

The cell has 36 atoms, and these vectors in Å, which fix the axes x, y and z and all fractional coordinates: a₁ = (10.5357, 0.0020, -0.0152); a₂ = (0.0121, 10.6305, 0.0028); a₃ = (5.1531, 2.6725, 10.4030). The density is that of r²SCAN+rVV10 in VASP at 600 eV, on a 3×3×3 mesh of k-points, and is tabulated on a grid of 180×180×200 points. A Hubbard U − J of 5.3 eV on the f shell of Eu is added, as calculated in VASP for this composition, chosen within the range tried to match HSE06's gap, and the structure is kept as it was relaxed, without a U and with the relaxation's own spins. The spins are in the lowest collinear order that was found for a cell of 36 atoms, with all parallel.

```
       N       E                     dE             d eps       ncg     rms          rms(c)
DAV:   1     0.407077995225E+04    0.40708E+04   -0.13226E+05 13725   0.192E+03
DAV:   2     0.605175342279E+03   -0.34656E+04   -0.31965E+04 14925   0.544E+02
DAV:   3    -0.522633000253E+03   -0.11278E+04   -0.10516E+04 19500   0.297E+02
DAV:   4    -0.706635552044E+03   -0.18400E+03   -0.18096E+03 21990   0.161E+02
DAV:   5    -0.719317744831E+03   -0.12682E+02   -0.12560E+02 22200   0.524E+01
DAV:   6    -0.720506741132E+03   -0.11890E+01   -0.11816E+01 23145   0.142E+01    0.718E+01
DAV:   7    -0.677747995688E+03    0.42759E+02   -0.24748E+01 21030   0.533E+01    0.437E+01
DAV:   8    -0.680216504801E+03   -0.24685E+01   -0.10208E+01 22590   0.161E+01    0.354E+01
DAV:   9    -0.680107891623E+03    0.10861E+00   -0.25220E+00 22140   0.517E+00    0.350E+01
DAV:  10    -0.680159495938E+03   -0.51604E-01   -0.10372E+00 22845   0.417E+00    0.234E+01
DAV:  11    -0.680312588296E+03   -0.15309E+00   -0.17933E+00 20805   0.652E+00    0.283E+01
DAV:  12    -0.680483955745E+03   -0.17137E+00   -0.80273E-01 22905   0.391E+00    0.353E+00
DAV:  13    -0.680428654499E+03    0.55301E-01   -0.43992E-01 21705   0.248E+00    0.403E+00
DAV:  14    -0.680436363548E+03   -0.77090E-02   -0.16741E-01 24705   0.114E+00    0.677E-01
DAV:  15    -0.680442836752E+03   -0.64732E-02   -0.82684E-02 24435   0.740E-01    0.556E-01
DAV:  16    -0.680448497606E+03   -0.56609E-02   -0.51403E-02 24660   0.404E-01    0.378E-01
DAV:  17    -0.680451852194E+03   -0.33546E-02   -0.32691E-02 25050   0.341E-01    0.354E-01
DAV:  18    -0.680453820538E+03   -0.19683E-02   -0.20106E-02 24960   0.230E-01    0.286E-01
DAV:  19    -0.680455007120E+03   -0.11866E-02   -0.12727E-02 25125   0.188E-01    0.141E-01
DAV:  20    -0.680455795078E+03   -0.78796E-03   -0.80232E-03 24885   0.123E-01    0.936E-02
DAV:  21    -0.680456289447E+03   -0.49437E-03   -0.51720E-03 23685   0.107E-01    0.389E-02
DAV:  22    -0.680456617044E+03   -0.32760E-03   -0.31995E-03 22440   0.738E-02    0.191E-02
DAV:  23    -0.680456828824E+03   -0.21178E-03   -0.21326E-03 17295   0.601E-02    0.273E-02
DAV:  24    -0.680456969031E+03   -0.14021E-03   -0.14224E-03 14745   0.470E-02    0.326E-02
DAV:  25    -0.680457060810E+03   -0.91779E-04   -0.93097E-04 13020   0.392E-02    0.173E-02
DAV:  26    -0.680457115180E+03   -0.54370E-04   -0.57263E-04 11385   0.326E-02    0.139E-02
DAV:  27    -0.680457152650E+03   -0.37470E-04   -0.36410E-04 10680   0.283E-02    0.941E-03
DAV:  28    -0.680457173881E+03   -0.21231E-04   -0.24097E-04 10170   0.238E-02    0.719E-03
DAV:  29    -0.680457190372E+03   -0.16491E-04   -0.15407E-04 10080   0.223E-02    0.704E-03
DAV:  30    -0.680457199392E+03   -0.90202E-05   -0.10657E-04 10080   0.179E-02
   1 F= -.68045720E+03 E0= -.68045720E+03  d E =-.143439E-15  mag=    28.0000
```

This is critic2's table, with the atoms in order of atomic number. Volumes are in bohr³, each of 0.14818 Å³. The last column has the valence electrons in each basin, and the columns cp, ncp and mult, which label the sites, aren't used. Nor are Pop and Lap, the sums of the whole density and its Laplacian, which the cusps spoil.

```
* Integrated atomic properties
# Integrable properties 1 to 4
# Id   cp   ncp   Name  Z   mult     Volume            Pop             Lap          electrons
  1    1    1      Zn   30  --   9.22557053E+01  2.84311118E+01  9.48617061E-02  1.09855692E+01
  2    2    2      Zn   30  --   9.26106238E+01  2.80379208E+01  1.63215429E-01  1.09849064E+01
  3    3    2      Zn   30  --   9.26106238E+01  2.80379208E+01  1.63215429E-01  1.09849064E+01
  4    4    1      Zn   30  --   9.22557053E+01  2.84311118E+01  9.48617046E-02  1.09855692E+01
  5    5    3      Br   35  --   2.67579468E+02  3.58271984E+01  2.98747340E-01  7.78212516E+00
  6    6    4      Br   35  --   2.56503141E+02  3.50020803E+01 -7.48258515E-01  7.77501102E+00
  7    7    5      Br   35  --   2.51274650E+02  3.45477437E+01 -9.94504191E-01  7.64131861E+00
  8    8    6      Br   35  --   2.57344527E+02  3.57616990E+01 -2.23106228E-02  7.64608235E+00
  9    9    7      Br   35  --   2.59356240E+02  3.47864177E+01  1.59015092E+00  7.64680616E+00
  10   10   8      Br   35  --   2.49991108E+02  3.44136696E+01  1.49138635E+00  7.64601053E+00
  11   11   6      Br   35  --   2.57344527E+02  3.57616990E+01 -2.23106201E-02  7.64608235E+00
  12   12   9      Br   35  --   2.60052232E+02  3.47082164E+01  9.99280599E-01  7.65782868E+00
  13   13   4      Br   35  --   2.56503141E+02  3.50020803E+01 -7.48258515E-01  7.77501102E+00
  14   14   10     Br   35  --   2.50472154E+02  3.46273622E+01 -9.10240603E-01  7.64200709E+00
  15   15   11     Br   35  --   2.49849380E+02  3.42577831E+01  1.28032143E+00  7.64739158E+00
  16   16   3      Br   35  --   2.67579468E+02  3.58271984E+01  2.98747340E-01  7.78212516E+00
  17   17   12     Br   35  --   2.57244529E+02  3.44988111E+01  1.57432145E+00  7.77604840E+00
  18   18   13     Br   35  --   2.67392213E+02  3.49873409E+01  7.71355029E-01  7.77880007E+00
  19   19   10     Br   35  --   2.50472154E+02  3.46273622E+01 -9.10240603E-01  7.64200709E+00
  20   20   14     Br   35  --   2.60580058E+02  3.44557501E+01 -8.62501413E-02  7.65825848E+00
  21   21   9      Br   35  --   2.60052232E+02  3.47082164E+01  9.99280600E-01  7.65782868E+00
  22   22   11     Br   35  --   2.49849380E+02  3.42577831E+01  1.28032143E+00  7.64739158E+00
  23   23   14     Br   35  --   2.60580058E+02  3.44557501E+01 -8.62501403E-02  7.65825848E+00
  24   24   7      Br   35  --   2.59356240E+02  3.47864177E+01  1.59015092E+00  7.64680616E+00
  25   25   13     Br   35  --   2.67392213E+02  3.49873409E+01  7.71355029E-01  7.77880007E+00
  26   26   5      Br   35  --   2.51274650E+02  3.45477437E+01 -9.94504191E-01  7.64131861E+00
  27   27   8      Br   35  --   2.49991108E+02  3.44136696E+01  1.49138635E+00  7.64601053E+00
  28   28   12     Br   35  --   2.57244529E+02  3.44988111E+01  1.57432144E+00  7.77604840E+00
  29   29   15     Ba   56  --   1.84817513E+02  5.27483427E+01 -5.21762436E-01  8.42282205E+00
  30   30   15     Ba   56  --   1.84817513E+02  5.27483427E+01 -5.21762436E-01  8.42282205E+00
  31   31   16     Ba   56  --   1.85089421E+02  5.27390488E+01 -1.74368484E+00  8.42331055E+00
  32   32   16     Ba   56  --   1.85089421E+02  5.27390488E+01 -1.74368484E+00  8.42331055E+00
  33   33   17     Eu   63  --   1.45717428E+02  5.97866914E+01 -1.72342545E+00  1.54421282E+01
  34   34   18     Eu   63  --   1.45756283E+02  5.97904759E+01 -1.51320346E+00  1.54435754E+01
  35   35   18     Eu   63  --   1.45756283E+02  5.97904759E+01 -1.51320346E+00  1.54435754E+01
  36   36   17     Eu   63  --   1.45717428E+02  5.97866914E+01 -1.72342545E+00  1.54421282E+01
------------------------------------------------------------------------------------------------
  Sum                            7.86777335E+03  1.39881533E+03 -1.72795112E-11  3.24000000E+02
```

critic2 took 15.8 s, reading the grids included, with 16 threads (Intel(R) Xeon(R) Processor).

The basins hold 324.000 of the cell's 324 valence electrons, and fill 1165.88 of its 1165.88 Å³. An atom's charge is the valence count that the calculation gives it, less the electrons N in its basin. Its radius is that of a sphere of the basin's volume.

The moments are sums of VASP's spin density in soft-edged spheres round the atoms, as large as can be without overlapping (radii Eu 1.39 Å). They miss the spin between the spheres, so they can lie below VASP's projected moments.

| Site | Atoms | Fractional position | Valence | N | Charge (e) | Volume (Å³) | Radius (Å) | Moment in a sphere (μB) |
| --- | --- | --- | --- | --- | --- | --- | --- | --- |
| Ba1 | 2 | 0.032 0.079 0.184 | 10 | 8.423 | +1.577 | 27.39 | 1.87 | 0.00, 0.00 |
| Ba2 | 2 | 0.532 0.080 0.186 | 10 | 8.423 | +1.577 | 27.43 | 1.87 | 0.00, 0.00 |
| Eu1 | 2 | 0.453 0.421 0.827 | 17 | 15.442 | +1.558 | 21.59 | 1.73 | +6.96, +6.96 |
| Eu2 | 2 | 0.044 0.580 0.174 | 17 | 15.444 | +1.556 | 21.60 | 1.73 | +6.96, +6.96 |
| Zn1 | 2 | 0.430 0.729 0.563 | 12 | 10.986 | +1.014 | 13.67 | 1.48 | 0.00, 0.00 |
| Zn2 | 2 | 0.070 0.758 0.436 | 12 | 10.985 | +1.015 | 13.72 | 1.49 | 0.00, 0.00 |
| Br1 | 2 | 0.867 0.126 0.000 | 7 | 7.782 | -0.782 | 39.65 | 2.12 | -0.01, -0.01 |
| Br2 | 2 | 0.118 0.374 0.995 | 7 | 7.775 | -0.775 | 38.01 | 2.09 | -0.02, -0.02 |
| Br3 | 2 | 0.902 0.773 0.346 | 7 | 7.641 | -0.641 | 37.24 | 2.07 | -0.01, -0.01 |
| Br4 | 2 | 0.710 0.477 0.347 | 7 | 7.646 | -0.646 | 38.13 | 2.09 | -0.01, -0.01 |
| Br5 | 2 | 0.787 0.401 0.654 | 7 | 7.647 | -0.647 | 38.43 | 2.09 | -0.01, -0.01 |
| Br6 | 2 | 0.543 0.781 0.333 | 7 | 7.646 | -0.646 | 37.04 | 2.07 | -0.01, -0.01 |
| Br7 | 2 | 0.691 0.089 0.371 | 7 | 7.658 | -0.658 | 38.54 | 2.10 | 0.00, 0.00 |
| Br8 | 2 | 0.598 0.699 0.655 | 7 | 7.642 | -0.642 | 37.12 | 2.07 | -0.01, -0.01 |
| Br9 | 2 | 0.958 0.697 0.668 | 7 | 7.647 | -0.647 | 37.02 | 2.07 | -0.01, -0.01 |
| Br10 | 2 | 0.366 0.608 0.007 | 7 | 7.776 | -0.776 | 38.12 | 2.09 | -0.02, -0.02 |
| Br11 | 2 | 0.620 0.862 0.002 | 7 | 7.779 | -0.779 | 39.62 | 2.11 | -0.01, -0.01 |
| Br12 | 2 | 0.190 0.975 0.368 | 7 | 7.658 | -0.658 | 38.61 | 2.10 | 0.00, 0.00 |

For an error bar the charges were found again in r²SCAN+U with lighter settings: 500 eV, a 1×1×1 mesh, a grid of 150×150×180 points and no rVV10.

```
* Integrated atomic properties
# Integrable properties 1 to 4
# Id   cp   ncp   Name  Z   mult     Volume            Pop             Lap          electrons
  1    1    1      Zn   30  --   9.21165513E+01  2.76758946E+01 -2.40179079E-01  1.09832690E+01
  2    2    2      Zn   30  --   9.25290574E+01  2.78815735E+01 -3.68577555E-01  1.09827049E+01
  3    3    2      Zn   30  --   9.25290574E+01  2.78815735E+01 -3.68577555E-01  1.09827049E+01
  4    4    1      Zn   30  --   9.21165513E+01  2.76758946E+01 -2.40179072E-01  1.09832690E+01
  5    5    3      Br   35  --   2.67664416E+02  4.82750367E+01  2.29795700E+01  7.78461273E+00
  6    6    4      Br   35  --   2.56573565E+02  3.60530823E+01  9.83523563E-01  7.77804860E+00
  7    7    5      Br   35  --   2.51196556E+02  3.44117383E+01  3.04292661E+00  7.64321297E+00
  8    8    6      Br   35  --   2.57299564E+02  3.41111392E+01  8.44259014E+00  7.64738511E+00
  9    9    7      Br   35  --   2.59435643E+02  3.97942935E+01  4.61133468E+00  7.64918927E+00
  10   10   8      Br   35  --   2.50203528E+02  3.44445180E+01 -1.87498429E+00  7.64722635E+00
  11   11   6      Br   35  --   2.57299564E+02  3.41111392E+01  8.44259014E+00  7.64738511E+00
  12   12   9      Br   35  --   2.60179930E+02  3.42923352E+01  5.02245011E+00  7.66046636E+00
  13   13   4      Br   35  --   2.56573565E+02  3.60530823E+01  9.83523564E-01  7.77804860E+00
  14   14   10     Br   35  --   2.50397707E+02  3.44141161E+01  2.62797443E+00  7.64373676E+00
  15   15   11     Br   35  --   2.50017533E+02  3.43303904E+01 -4.54048858E+00  7.64864479E+00
  16   16   3      Br   35  --   2.67664416E+02  4.82750367E+01  2.29795700E+01  7.78461273E+00
  17   17   12     Br   35  --   2.57269041E+02  3.49680441E+01  5.45997867E+00  7.77774431E+00
  18   18   13     Br   35  --   2.67479289E+02  3.47620102E+01 -7.21292838E+00  7.78226195E+00
  19   19   10     Br   35  --   2.50397707E+02  3.44141161E+01  2.62797443E+00  7.64373676E+00
  20   20   14     Br   35  --   2.60584444E+02  3.43501613E+01 -1.39257569E+00  7.65990756E+00
  21   21   9      Br   35  --   2.60179930E+02  3.42923352E+01  5.02245012E+00  7.66046636E+00
  22   22   11     Br   35  --   2.50017533E+02  3.43303904E+01 -4.54048858E+00  7.64864479E+00
  23   23   14     Br   35  --   2.60584444E+02  3.43501613E+01 -1.39257568E+00  7.65990756E+00
  24   24   7      Br   35  --   2.59435643E+02  3.97942935E+01  4.61133468E+00  7.64918927E+00
  25   25   13     Br   35  --   2.67479289E+02  3.47620102E+01 -7.21292838E+00  7.78226195E+00
  26   26   5      Br   35  --   2.51196556E+02  3.44117383E+01  3.04292661E+00  7.64321297E+00
  27   27   8      Br   35  --   2.50203528E+02  3.44445180E+01 -1.87498429E+00  7.64722635E+00
  28   28   12     Br   35  --   2.57269041E+02  3.49680441E+01  5.45997867E+00  7.77774431E+00
  29   29   15     Ba   56  --   1.84579293E+02  6.11680946E+01 -1.95123707E+01  8.41620933E+00
  30   30   15     Ba   56  --   1.84579293E+02  6.11680946E+01 -1.95123707E+01  8.41620933E+00
  31   31   16     Ba   56  --   1.84855063E+02  5.34822125E+01  8.84751322E-01  8.41614073E+00
  32   32   16     Ba   56  --   1.84855063E+02  5.34822125E+01  8.84751322E-01  8.41614073E+00
  33   33   17     Eu   63  --   1.45745883E+02  6.69494958E+01 -1.31305006E+01  1.54392826E+01
  34   34   18     Eu   63  --   1.45759609E+02  6.05903683E+01 -5.78249465E+00  1.54399572E+01
  35   35   18     Eu   63  --   1.45759609E+02  6.05903683E+01 -5.78249465E+00  1.54399572E+01
  36   36   17     Eu   63  --   1.45745883E+02  6.69494958E+01 -1.31305006E+01  1.54392826E+01
------------------------------------------------------------------------------------------------
  Sum                            7.86777335E+03  1.46390901E+03 -4.32276437E-11  3.24000001E+02
```

critic2 took 7.7 s, reading the grids included, with 16 threads (Intel(R) Xeon(R) Processor).

Then they were found with those settings in the hybrid HSE06, with no U.

```
       N       E                     dE             d eps       ncg     rms          rms(c)
DAV:   1    -0.231461028856E+03   -0.23146E+03   -0.90229E+00  1140   0.215E+01    0.779E+00
DAV:   2    -0.231557724455E+03   -0.96696E-01   -0.75482E-01  1500   0.301E+00    0.585E+00
DAV:   3    -0.231554480677E+03    0.32438E-02   -0.53757E-02  1560   0.128E+00    0.402E+00
DAV:   4    -0.231553436621E+03    0.10441E-02   -0.19536E-02  1740   0.623E-01    0.289E+00
DAV:   5    -0.231553097568E+03    0.33905E-03   -0.51756E-03  1260   0.218E-01    0.214E+00
DAV:   6    -0.231553124582E+03   -0.27014E-04   -0.35718E-03  1320   0.109E-01    0.163E+00
DAV:   7    -0.231553127040E+03   -0.24587E-05   -0.10854E-03  1020   0.929E-02    0.124E+00
DAV:   8    -0.231553169308E+03   -0.42267E-04   -0.66025E-04  1020   0.786E-02    0.958E-01
DAV:   9    -0.231553215337E+03   -0.46029E-04   -0.31709E-04   900   0.718E-02    0.720E-01
DAV:  10    -0.231553259147E+03   -0.43810E-04   -0.17886E-04   840   0.684E-02    0.538E-01
DAV:  11    -0.231553300249E+03   -0.41101E-04   -0.13836E-04   840   0.664E-02    0.398E-01
DAV:  12    -0.231553334894E+03   -0.34646E-04   -0.11508E-04   840   0.608E-02    0.296E-01
DAV:  13    -0.231553363634E+03   -0.28740E-04   -0.88662E-05   840   0.576E-02    0.218E-01
DAV:  14    -0.231553386482E+03   -0.22847E-04   -0.71459E-05   840   0.498E-02
   1 F= -.23155339E+03 E0= -.23155339E+03  d E =-.533564E-38  mag=    28.0000
```

```
* Integrated atomic properties
# Integrable properties 1 to 4
# Id   cp   ncp   Name  Z   mult     Volume            Pop             Lap          electrons
  1    1    1      Zn   30  --   9.11284812E+01  2.76650349E+01 -1.73266937E-01  1.09726751E+01
  2    2    2      Zn   30  --   9.15357548E+01  2.78706387E+01 -4.02896267E-01  1.09720510E+01
  3    3    2      Zn   30  --   9.15364392E+01  2.78706810E+01 -4.02887997E-01  1.09720578E+01
  4    4    1      Zn   30  --   9.11284979E+01  2.76650327E+01 -1.73270713E-01  1.09726746E+01
  5    5    3      Br   35  --   2.67834567E+02  4.82770726E+01  2.11502518E+01  7.78637626E+00
  6    6    4      Br   35  --   2.56455087E+02  3.60557820E+01  1.75583550E+00  7.78045996E+00
  7    7    5      Br   35  --   2.51394206E+02  3.44151807E+01  2.88356267E+00  7.64664542E+00
  8    8    6      Br   35  --   2.57591474E+02  3.41159587E+01  8.18608550E+00  7.65225033E+00
  9    9    7      Br   35  --   2.59729537E+02  3.97991446E+01  3.95853877E+00  7.65407788E+00
  10   10   8      Br   35  --   2.50480747E+02  3.44487861E+01 -1.51606721E+00  7.65144744E+00
  11   11   6      Br   35  --   2.57591497E+02  3.41159584E+01  8.18606821E+00  7.65225010E+00
  12   12   9      Br   35  --   2.60654857E+02  3.42959092E+01  4.91840025E+00  7.66412547E+00
  13   13   4      Br   35  --   2.56455196E+02  3.60557813E+01  1.75545501E+00  7.78046108E+00
  14   14   10     Br   35  --   2.50585366E+02  3.44174357E+01  2.79300469E+00  7.64704922E+00
  15   15   11     Br   35  --   2.50272519E+02  3.43344553E+01 -4.65242065E+00  7.65271058E+00
  16   16   3      Br   35  --   2.67834541E+02  4.82770725E+01  2.11501955E+01  7.78637563E+00
  17   17   12     Br   35  --   2.57142986E+02  3.49707304E+01  5.36966082E+00  7.78018144E+00
  18   18   13     Br   35  --   2.67624882E+02  3.47641022E+01 -6.55961999E+00  7.78407808E+00
  19   19   10     Br   35  --   2.50585370E+02  3.44174357E+01  2.79304033E+00  7.64704972E+00
  20   20   14     Br   35  --   2.61075673E+02  3.43538142E+01 -8.81745429E-01  7.66364228E+00
  21   21   9      Br   35  --   2.60654825E+02  3.42959088E+01  4.91836262E+00  7.66412490E+00
  22   22   11     Br   35  --   2.50272344E+02  3.43344535E+01 -4.65238540E+00  7.65270706E+00
  23   23   14     Br   35  --   2.61075621E+02  3.43538134E+01 -8.81867086E-01  7.66364021E+00
  24   24   7      Br   35  --   2.59729741E+02  3.97991439E+01  3.95822567E+00  7.65407973E+00
  25   25   13     Br   35  --   2.67624996E+02  3.47641021E+01 -6.55954998E+00  7.78407787E+00
  26   26   5      Br   35  --   2.51394184E+02  3.44151805E+01  2.88359718E+00  7.64664515E+00
  27   27   8      Br   35  --   2.50480797E+02  3.44487879E+01 -1.51638609E+00  7.65144887E+00
  28   28   12     Br   35  --   2.57142964E+02  3.49707288E+01  5.36923793E+00  7.78018088E+00
  29   29   15     Ba   56  --   1.83906178E+02  6.11645144E+01 -1.82398572E+01  8.41241117E+00
  30   30   15     Ba   56  --   1.83906212E+02  6.11645150E+01 -1.82398694E+01  8.41241265E+00
  31   31   16     Ba   56  --   1.84179982E+02  5.34784867E+01  5.64590787E-01  8.41230140E+00
  32   32   16     Ba   56  --   1.84179936E+02  5.34784869E+01  5.64548009E-01  8.41230168E+00
  33   33   17     Eu   63  --   1.46138269E+02  6.69431609E+01 -1.33975748E+01  1.54333746E+01
  34   34   18     Eu   63  --   1.46155489E+02  6.05842817E+01 -5.75498586E+00  1.54341390E+01
  35   35   18     Eu   63  --   1.46155648E+02  6.05843243E+01 -5.75548897E+00  1.54341394E+01
  36   36   17     Eu   63  --   1.46138482E+02  6.69432341E+01 -1.33985213E+01  1.54333770E+01
------------------------------------------------------------------------------------------------
  Sum                            7.86777335E+03  1.46390913E+03 -9.04645248E-11  3.24000001E+02
```

The error bar is the root of the sum of the squares of the two changes in each element's mean. It covers the settings and the choice between these two functionals, and not the choice of how to divide space.

| Element | First run (e) | Lighter settings (e) | HSE06 (e) | ± |
| --- | --- | --- | --- | --- |
| Ba | +1.577 | +1.584 | +1.588 | 0.008 |
| Eu | +1.557 | +1.560 | +1.566 | 0.007 |
| Zn | +1.015 | +1.017 | +1.028 | 0.011 |
| Br | -0.691 | -0.694 | -0.697 | 0.004 |

Hirshfeld's rule divides space otherwise. It shares the density at each point among the atoms in proportion to their free, neutral densities, and usually gives smaller charges. Here it was applied to the smooth valence density of the first run.

```
* Integrated atomic properties
# Integrable properties 1 to 4
# Id   cp   ncp   Name  Z   mult     Volume            Pop             Lap          electrons
  1    1    1      Zn   30  --   1.44309476E+02  2.91320556E+01  4.96178934E-01  1.16711644E+01
  2    2    2      Zn   30  --   1.44885545E+02  2.87387691E+01  5.03570402E-01  1.16704225E+01
  3    3    2      Zn   30  --   1.44885545E+02  2.87387691E+01  5.03570402E-01  1.16704225E+01
  4    4    1      Zn   30  --   1.44309476E+02  2.91320556E+01  4.96178934E-01  1.16711644E+01
  5    5    3      Br   35  --   1.90758707E+02  3.51886587E+01 -1.44474407E+00  7.16070485E+00
  6    6    4      Br   35  --   1.86703431E+02  3.43686727E+01 -1.36451150E+00  7.15807154E+00
  7    7    5      Br   35  --   2.00456689E+02  3.40363862E+01 -8.89152972E-01  7.14237325E+00
  8    8    6      Br   35  --   2.02471298E+02  3.52533455E+01 -8.64604701E-01  7.14953066E+00
  9    9    7      Br   35  --   2.03246731E+02  3.42797216E+01 -8.56377825E-01  7.15169784E+00
  10   10   8      Br   35  --   1.96266477E+02  3.38982254E+01 -9.17701817E-01  7.14343044E+00
  11   11   6      Br   35  --   2.02471298E+02  3.52533455E+01 -8.64604701E-01  7.14953066E+00
  12   12   9      Br   35  --   2.01235112E+02  3.41815726E+01 -9.69730601E-01  7.14379791E+00
  13   13   4      Br   35  --   1.86703431E+02  3.43686727E+01 -1.36451150E+00  7.15807154E+00
  14   14   10     Br   35  --   2.00045699E+02  3.41129537E+01 -8.98120695E-01  7.14028918E+00
  15   15   11     Br   35  --   1.96481003E+02  3.37389607E+01 -9.27748395E-01  7.14165306E+00
  16   16   3      Br   35  --   1.90758707E+02  3.51886587E+01 -1.44474407E+00  7.16070485E+00
  17   17   12     Br   35  --   1.87385957E+02  3.38649664E+01 -1.35148483E+00  7.15881453E+00
  18   18   13     Br   35  --   1.91000890E+02  3.43488242E+01 -1.42831141E+00  7.15728072E+00
  19   19   10     Br   35  --   2.00045699E+02  3.41129537E+01 -8.98120695E-01  7.14028918E+00
  20   20   14     Br   35  --   2.01773715E+02  3.39295570E+01 -9.71917075E-01  7.14470742E+00
  21   21   9      Br   35  --   2.01235112E+02  3.41815726E+01 -9.69730602E-01  7.14379791E+00
  22   22   11     Br   35  --   1.96481003E+02  3.37389607E+01 -9.27748395E-01  7.14165306E+00
  23   23   14     Br   35  --   2.01773715E+02  3.39295570E+01 -9.71917075E-01  7.14470742E+00
  24   24   7      Br   35  --   2.03246731E+02  3.42797216E+01 -8.56377825E-01  7.15169784E+00
  25   25   13     Br   35  --   1.91000890E+02  3.43488242E+01 -1.42831141E+00  7.15728072E+00
  26   26   5      Br   35  --   2.00456689E+02  3.40363862E+01 -8.89152972E-01  7.14237325E+00
  27   27   8      Br   35  --   1.96266477E+02  3.38982254E+01 -9.17701817E-01  7.14343044E+00
  28   28   12     Br   35  --   1.87385957E+02  3.38649664E+01 -1.35148483E+00  7.15881453E+00
  29   29   15     Ba   56  --   3.52969266E+02  5.40871849E+01  3.17184231E+00  9.72699429E+00
  30   30   15     Ba   56  --   3.52969266E+02  5.40871849E+01  3.17184231E+00  9.72699429E+00
  31   31   16     Ba   56  --   3.53918759E+02  5.40773092E+01  3.16885336E+00  9.72701691E+00
  32   32   16     Ba   56  --   3.53918759E+02  5.40773092E+01  3.16885336E+00  9.72701691E+00
  33   33   17     Eu   63  --   2.89838547E+02  6.10836151E+01  2.77315147E+00  1.67055872E+01
  34   34   18     Eu   63  --   2.90139371E+02  6.10868855E+01  2.77080941E+00  1.67064632E+01
  35   35   18     Eu   63  --   2.90139371E+02  6.10868855E+01  2.77080941E+00  1.67064632E+01
  36   36   17     Eu   63  --   2.89838547E+02  6.10836151E+01  2.77315147E+00  1.67055872E+01
------------------------------------------------------------------------------------------------
  Sum                            7.86777335E+03  1.39881533E+03 -4.05164791E-10  3.24000000E+02
```

critic2 took 31.2 s, reading the grids included, with 16 threads (Intel(R) Xeon(R) Processor).

| Element | Valence | Mean N | Hirshfeld charge (e) | Bader charge (e) |
| --- | --- | --- | --- | --- |
| Ba | 10 | 9.727 | +0.273 | +1.577 |
| Eu | 17 | 16.706 | +0.294 | +1.557 |
| Zn | 12 | 11.671 | +0.329 | +1.015 |
| Br | 7 | 7.149 | -0.149 | -0.691 |

The nominal charges are oxidation states that were assumed with the composition, and not calculated, so they need not be this structure's. Against them the mean Bader charges are Ba +1.58 for +2 (79%), Eu +1.56 for +2 (78%), Zn +1.01 for +2 (51%) and Br -0.69 for -1 (69%).

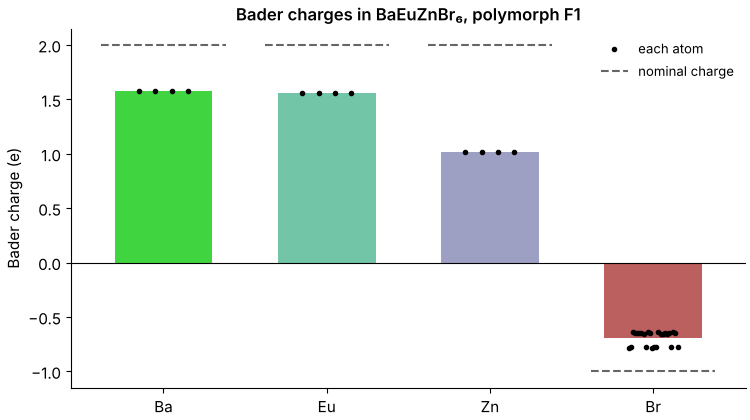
The Bader charge of each atom (dots) and each element's mean (bars), with the assumed nominal charges (dashed).

Neighbours are pairs with no third atom in the sphere that they span, and within 1.2 times either atom's nearest distance, with each distance scaled by the two covalent radii. A contact with under a fifth of the density of the densest one between the same elements is left out, as is one whose line dips twice. Along each pair's straight line the density of all electrons was interpolated, and its least value found. That lies close to the bond critical point of an unbent bond. It is low where closed shells touch, and higher where electrons are shared. Its place divides the distance into two radii.

| Pair | Distance (Å) | In the cell | Least density (e/Å³) | First radius (Å) | Second radius (Å) |
| --- | --- | --- | --- | --- | --- |
| Zn2–Br5 | 2.388 | 2 | 0.458 | 1.05 | 1.34 |
| Zn1–Br4 | 2.390 | 2 | 0.457 | 1.05 | 1.34 |
| Zn1–Br6 | 2.401 | 2 | 0.447 | 1.06 | 1.34 |
| Zn2–Br9 | 2.408 | 2 | 0.440 | 1.06 | 1.35 |
| Zn1–Br7 | 2.414 | 2 | 0.434 | 1.06 | 1.35 |
| Zn2–Br12 | 2.416 | 2 | 0.433 | 1.06 | 1.35 |
| Zn2–Br3 | 2.426 | 2 | 0.427 | 1.07 | 1.36 |
| Zn1–Br8 | 2.430 | 2 | 0.423 | 1.07 | 1.36 |
| Eu2–Br10 | 3.074 | 2 | 0.167 | 1.48 | 1.60 |
| Eu1–Br10 | 3.109 | 2 | 0.156 | 1.49 | 1.62 |
| Eu1–Br11 | 3.116 | 2 | 0.152 | 1.50 | 1.62 |
| Eu2–Br9 | 3.118 | 2 | 0.149 | 1.50 | 1.62 |
| Eu2–Br2 | 3.125 | 2 | 0.150 | 1.50 | 1.62 |
| Eu1–Br8 | 3.136 | 2 | 0.148 | 1.51 | 1.63 |
| Eu2–Br3 | 3.141 | 2 | 0.147 | 1.48 | 1.66 |
| Eu1–Br6 | 3.161 | 2 | 0.137 | 1.52 | 1.64 |
| Eu1–Br2 | 3.193 | 2 | 0.129 | 1.50 | 1.69 |
| Eu2–Br1 | 3.220 | 2 | 0.122 | 1.51 | 1.71 |
| Eu1–Br4 | 3.236 | 2 | 0.121 | 1.52 | 1.72 |
| Eu1–Br5 | 3.253 | 2 | 0.110 | 1.56 | 1.69 |
| Eu2–Br4 | 3.254 | 2 | 0.111 | 1.56 | 1.69 |
| Eu1–Br10 | 3.258 | 2 | 0.113 | 1.53 | 1.73 |
| Eu2–Br2 | 3.260 | 2 | 0.113 | 1.53 | 1.73 |
| Eu2–Br5 | 3.273 | 2 | 0.113 | 1.54 | 1.73 |
| Ba2–Br1 | 3.219 | 2 | 0.149 | 1.58 | 1.64 |
| Ba2–Br11 | 3.219 | 2 | 0.149 | 1.58 | 1.64 |
| Ba1–Br2 | 3.282 | 2 | 0.133 | 1.61 | 1.67 |
| Ba2–Br8 | 3.284 | 2 | 0.134 | 1.61 | 1.67 |
| Ba1–Br1 | 3.291 | 2 | 0.129 | 1.61 | 1.68 |
| Ba1–Br9 | 3.293 | 2 | 0.128 | 1.61 | 1.68 |
| Ba2–Br6 | 3.293 | 2 | 0.128 | 1.61 | 1.68 |
| Ba1–Br1 | 3.294 | 2 | 0.128 | 1.61 | 1.68 |
| Ba1–Br12 | 3.303 | 2 | 0.129 | 1.62 | 1.68 |
| Ba2–Br7 | 3.316 | 2 | 0.126 | 1.62 | 1.69 |
| Ba1–Br7 | 3.327 | 2 | 0.118 | 1.63 | 1.70 |
| Ba2–Br12 | 3.328 | 2 | 0.118 | 1.63 | 1.70 |
| Ba1–Br3 | 3.334 | 2 | 0.121 | 1.63 | 1.70 |
| Ba1–Br11 | 3.335 | 2 | 0.118 | 1.63 | 1.70 |
| Ba2–Br11 | 3.401 | 2 | 0.103 | 1.67 | 1.73 |
| Ba2–Br10 | 3.445 | 2 | 0.095 | 1.69 | 1.76 |

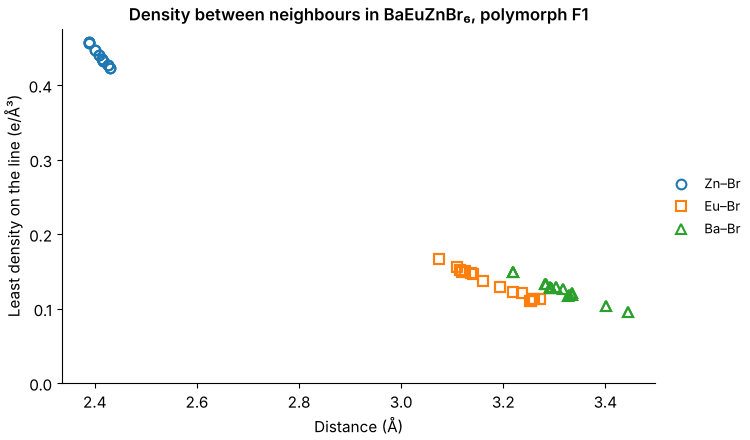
The least electron density on the straight line between each pair of neighbours, against their distance.

This is the density in e/Å³ along the densest contact of each pair of elements, against the share of the way from the first atom to the second.

| Share | Zn–Br, 2.39 Å | Eu–Br, 3.07 Å | Ba–Br, 3.22 Å |
| --- | --- | --- | --- |
| 0.15 | 27 | 14.9 | 12.3 |
| 0.20 | 9.54 | 4.82 | 3.34 |
| 0.25 | 3.37 | 2.33 | 1.66 |
| 0.30 | 1.36 | 1.12 | 0.938 |
| 0.35 | 0.705 | 0.525 | 0.504 |
| 0.40 | 0.495 | 0.266 | 0.273 |
| 0.45 | 0.458 | 0.176 | 0.171 |
| 0.50 | 0.511 | 0.173 | 0.15 |
| 0.55 | 0.634 | 0.228 | 0.187 |
| 0.60 | 0.827 | 0.342 | 0.28 |
| 0.65 | 1.1 | 0.535 | 0.449 |
| 0.70 | 1.5 | 0.843 | 0.733 |
| 0.75 | 2.44 | 1.3 | 1.17 |
| 0.80 | 6.4 | 2.27 | 1.98 |
| 0.85 | 25.6 | 7.66 | 6.1 |

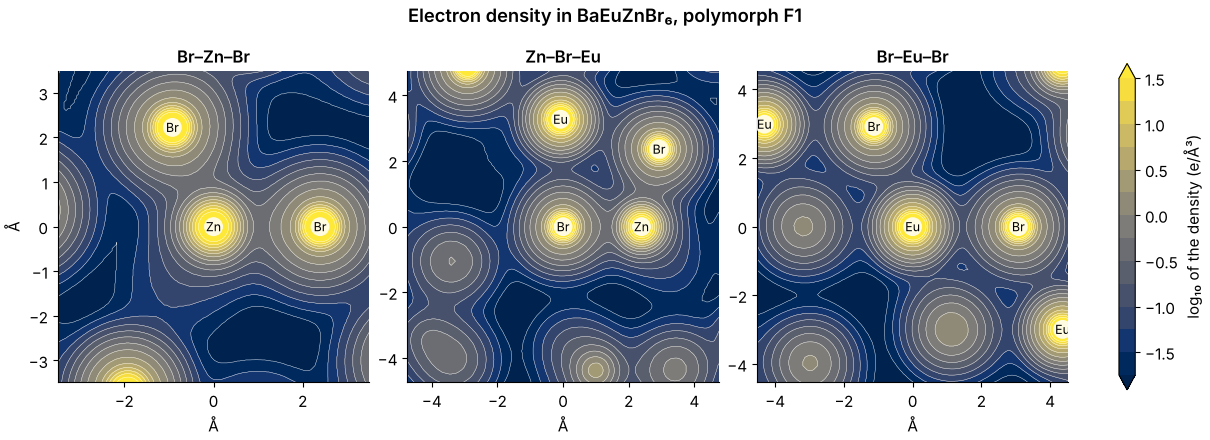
The density of all electrons in planes through Br–Zn–Br, Zn–Br–Eu and Br–Eu–Br, with contours a quarter of a decade apart. Atoms within 0.35 Å of a plane are labelled.

The electron localisation function, ELF, is near 1 where electrons pair, 0.5 in a uniform gas, and near 0 between closed shells. It was found from the smooth valence orbitals, as the mean of the two spins', on a grid of 64×64×72 points, so it is only qualitative near a nucleus, and means nothing inside the cores. These are its values along the same lines.

| Share | Zn–Br | Eu–Br | Ba–Br |
| --- | --- | --- | --- |
| 0.25 | 0.09 | 0.77 | 0.90 |
| 0.30 | 0.16 | 0.69 | 0.87 |
| 0.35 | 0.18 | 0.48 | 0.74 |
| 0.40 | 0.19 | 0.18 | 0.39 |
| 0.45 | 0.31 | 0.08 | 0.13 |
| 0.50 | 0.56 | 0.16 | 0.12 |
| 0.55 | 0.76 | 0.48 | 0.34 |
| 0.60 | 0.83 | 0.77 | 0.68 |
| 0.65 | 0.85 | 0.86 | 0.84 |
| 0.70 | 0.84 | 0.89 | 0.88 |
| 0.75 | 0.80 | 0.89 | 0.89 |

| Pair | Mean ELF where the density is least |
| --- | --- |
| Zn–Br | 0.27 |
| Eu–Br | 0.08 |
| Ba–Br | 0.09 |

Its maxima above 0.6 that lie over 0.45 Å from every nucleus mark bonding pairs, lone pairs, or the closed outer shell of an anion or a cation. One this close to a heavy atom can lie inside its core. In a void with almost no density the function is unreliable. Those over 0.5 Å beyond the nearest atom's covalent radius aren't listed. This is the highest beside each site.

| Nearest site | ELF | Fractional position | Distance (Å) | Next nearest | Its distance (Å) |
| --- | --- | --- | --- | --- | --- |
| Ba2 | 0.91 | 0.516 0.938 0.736 | 0.82 | Br12 | 2.86 |
| Br3 | 0.91 | 0.172 0.250 0.597 | 0.77 | Zn2 | 2.75 |
| Br8 | 0.91 | 0.672 0.703 0.597 | 0.78 | Zn1 | 2.75 |
| Ba1 | 0.91 | 0.016 0.938 0.736 | 0.84 | Br7 | 2.83 |
| Br4 | 0.91 | 0.312 0.484 0.597 | 0.81 | Zn1 | 2.75 |
| Br5 | 0.91 | 0.812 0.469 0.597 | 0.82 | Zn2 | 2.74 |
| Br7 | 0.91 | 0.656 0.031 0.444 | 0.87 | Zn1 | 2.70 |
| Br12 | 0.91 | 0.172 0.000 0.431 | 0.79 | Zn2 | 2.76 |
| Br9 | 0.91 | 0.875 0.703 0.681 | 0.82 | Zn2 | 2.67 |
| Br6 | 0.91 | 0.375 0.219 0.681 | 0.80 | Zn1 | 2.66 |
| Br2 | 0.89 | 0.078 0.391 0.944 | 0.86 | Eu2 | 2.27 |
| Br10 | 0.89 | 0.406 0.594 0.056 | 0.84 | Eu1 | 2.42 |
| Br1 | 0.89 | 0.891 0.203 0.958 | 0.84 | Eu2 | 2.39 |
| Br11 | 0.89 | 0.609 0.922 0.042 | 0.86 | Ba2 | 2.55 |
| Eu2 | 0.79 | 0.047 0.641 0.139 | 0.68 | Br1 | 2.57 |
| Eu1 | 0.79 | 0.484 0.391 0.778 | 0.69 | Br6 | 2.56 |

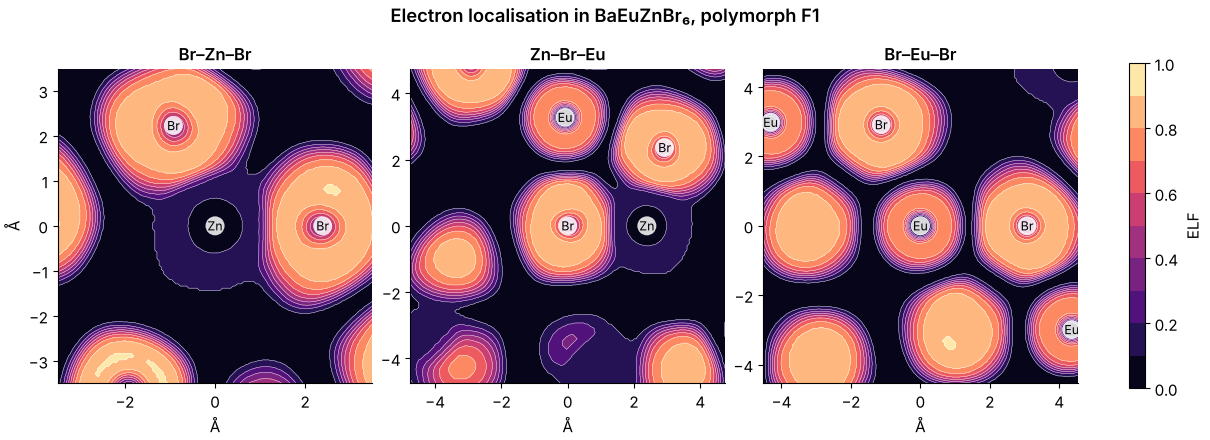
The electron localisation function of the valence electrons in planes through Br–Zn–Br, Zn–Br–Eu and Br–Eu–Br. Atoms within 0.35 Å of a plane are labelled, and values inside their cores mean nothing. Any specks or ragged edges where the density is low are numerical noise.

VASP averages an electron's electrostatic energy in the smooth density over a small sphere round each nucleus. Between atoms of one element, a lower energy tends to bind the core electrons more tightly. It isn't a core level, which also feels exchange and correlation, and the true shape of the atom's own shells inside its sphere. So calculated core levels can split by more or less. These are VASP's values in eV, with the atoms in order of atomic number.

```
 average (electrostatic) potential at core
       1 -71.8923       2 -71.8893       3 -71.8893       4 -71.8923       5 -67.9890
       6 -67.9231       7 -68.0978       8 -68.0843       9 -68.0581      10 -68.1695
      11 -68.0843      12 -68.1947      13 -67.9231      14 -68.1306      15 -68.2010
      16 -67.9890      17 -67.8992      18 -68.0040      19 -68.1306      20 -68.1920
      21 -68.1947      22 -68.2010      23 -68.1920      24 -68.0581      25 -68.0040
      26 -68.0978      27 -68.1695      28 -67.8992      29 -90.7285      30 -90.7285
      31 -90.7261      32 -90.7261      33 -92.6807      34 -92.6717      35 -92.6717
      36 -92.6807
```

| Site | Energy at the core (eV) | Below the element's mean (eV) | Madelung potential of the Bader charges (V) | Of the nominal charges (V) |
| --- | --- | --- | --- | --- |
| Ba1 | -90.728 | 0.00 | -10.48 | -13.73 |
| Ba2 | -90.726 | 0.00 | -10.40 | -13.58 |
| Eu1 | -92.681 | 0.00 | -11.10 | -14.73 |
| Eu2 | -92.672 | 0.00 | -11.02 | -14.58 |
| Zn1 | -71.892 | 0.00 | -9.44 | -16.42 |
| Zn2 | -71.889 | 0.00 | -9.49 | -16.47 |
| Br1 | -67.989 | -0.09 | +6.90 | +8.35 |
| Br2 | -67.923 | -0.16 | +6.55 | +7.89 |
| Br3 | -68.098 | +0.02 | +4.77 | +7.98 |
| Br4 | -68.084 | +0.01 | +5.15 | +8.74 |
| Br5 | -68.058 | -0.02 | +5.10 | +8.68 |
| Br6 | -68.169 | +0.09 | +5.06 | +8.42 |
| Br7 | -68.195 | +0.12 | +5.46 | +9.03 |
| Br8 | -68.131 | +0.05 | +4.84 | +8.06 |
| Br9 | -68.201 | +0.12 | +5.13 | +8.50 |
| Br10 | -67.899 | -0.18 | +6.64 | +8.05 |
| Br11 | -68.004 | -0.07 | +6.68 | +8.02 |
| Br12 | -68.192 | +0.11 | +5.43 | +8.97 |

The Madelung potentials are Ewald sums over point charges at the other nuclei. A higher one binds electrons more tightly, but it leaves out the atom's own charge and the shapes of its neighbours, so it need not follow small shifts. Their energy, E = ½ Σ qV, is -3.72 eV per atom with the Bader charges and -7.77 with the nominal ones.

## Thermal expansion and heat capacity of polymorph F1

The phonons here are calculated in the learned interatomic potential that was used for the structure search.

A harmonic crystal doesn't expand. A real one does because its frequencies change with strain, so that straining it can lower the phonons' free energy at the cost of some elastic energy. Two routes are taken. The first expands to first order about the static structure, which gives every direction. The second finds the least of the free energy over several volumes, which also gives the bulk modulus against temperature, but it keeps the static shape of the cell at each volume. Neither includes the change of frequency that the phonons' own amplitudes bring.

Polymorph F1's values are those of ordering S2 (P-1, 36 atoms) alone. It stands for 98% of the weight at 300 K, which is its own and that of any other orderings that weren't calculated and are assigned to it. It is periodic, so disorder among the sites isn't included.

### Polymorph F1

The ordering (P-1, 36 atoms) was taken from DFT and relaxed again in the learned potential, since phonons need a structure at rest in the forces that are used. Its volume went from 32.393 to 32.235 Å³ per atom, a change of −0.5%, and the furthest that an atom moved within the cell was 0.045 Å. The conventional cell is then a = 10.500, b = 10.616 and c = 11.917 Å, with α = 77.1°, β = 64.4° and γ = 89.9°.

The force constants come from moving each of the 36 atoms of the primitive cell by ±0.02 Å along three axes, in a supercell of 216 atoms whose shortest repeat is 20.4 Å. On a mesh of 8×8×8 wave vectors, which avoids Γ, the frequencies reach 7.24 THz and average 3.04 THz. The lowest is 0.12 THz, so none is imaginary.

The mesh's modes are spread as follows, per atom of the crystal. Each mode is divided among the elements by their shares of its kinetic energy.

| Frequency (THz) | All | Zn | Br | Ba | Eu |
| --- | --- | --- | --- | --- | --- |
| 0.00 to 0.24 | 0.0015 | 0.0001 | 0.0009 | 0.0002 | 0.0003 |
| 0.24 to 0.48 | 0.0091 | 0.0008 | 0.0052 | 0.0014 | 0.0017 |
| 0.48 to 0.72 | 0.0293 | 0.0025 | 0.0169 | 0.0044 | 0.0055 |
| 0.72 to 0.97 | 0.0793 | 0.0068 | 0.0470 | 0.0124 | 0.0132 |
| 0.97 to 1.21 | 0.1547 | 0.0151 | 0.0963 | 0.0215 | 0.0219 |
| 1.21 to 1.45 | 0.2007 | 0.0202 | 0.1162 | 0.0295 | 0.0349 |
| 1.45 to 1.69 | 0.2170 | 0.0186 | 0.1237 | 0.0312 | 0.0435 |
| 1.69 to 1.93 | 0.1695 | 0.0124 | 0.1021 | 0.0241 | 0.0309 |
| 1.93 to 2.17 | 0.1603 | 0.0101 | 0.1075 | 0.0166 | 0.0261 |
| 2.17 to 2.41 | 0.1835 | 0.0106 | 0.1248 | 0.0182 | 0.0299 |
| 2.41 to 2.66 | 0.2070 | 0.0096 | 0.1471 | 0.0217 | 0.0285 |
| 2.66 to 2.90 | 0.2142 | 0.0108 | 0.1537 | 0.0229 | 0.0268 |
| 2.90 to 3.14 | 0.1848 | 0.0094 | 0.1310 | 0.0240 | 0.0205 |
| 3.14 to 3.38 | 0.1675 | 0.0066 | 0.1272 | 0.0203 | 0.0135 |
| 3.38 to 3.62 | 0.1968 | 0.0056 | 0.1557 | 0.0215 | 0.0140 |
| 3.62 to 3.86 | 0.2097 | 0.0042 | 0.1665 | 0.0287 | 0.0104 |
| 3.86 to 4.10 | 0.1425 | 0.0014 | 0.1073 | 0.0258 | 0.0079 |
| 4.10 to 4.35 | 0.0280 | 0.0002 | 0.0186 | 0.0068 | 0.0024 |
| 5.31 to 5.55 | 0.1111 | 0.0010 | 0.1090 | 0.0006 | 0.0005 |
| 5.79 to 6.04 | 0.0375 | 0.0197 | 0.0176 | 0.0001 | 0.0001 |
| 6.04 to 6.28 | 0.0613 | 0.0321 | 0.0286 | 0.0004 | 0.0003 |
| 6.28 to 6.52 | 0.0127 | 0.0068 | 0.0057 | 0.0001 | 0.0001 |
| 6.52 to 6.76 | 0.0998 | 0.0572 | 0.0421 | 0.0004 | 0.0002 |
| 6.76 to 7.00 | 0.0494 | 0.0289 | 0.0202 | 0.0001 | 0.0002 |
| 7.00 to 7.24 | 0.0726 | 0.0429 | 0.0292 | 0.0003 | 0.0003 |

#### Heat capacity and entropy

With x = hν/kT, a mode adds k·x²eˣ/(eˣ − 1)² to the heat capacity, k[x/(eˣ − 1) − ln(1 − e⁻ˣ)] to the entropy, and hν/2 + kT ln(1 − e⁻ˣ) to the free energy. These are averaged over the mesh, and given per atom. The mean square frequency is 11.91 THz², which corresponds to a Debye temperature of (h/k)·√(5⟨ν²⟩/3) = 214 K.

| T (K) | Free energy (meV) | Energy (meV) | Entropy (k) | Cv (k) | Cv (J/(g K)) |
| --- | --- | --- | --- | --- | --- |
| 0 | 18.83 | 18.83 | 0.0000 | 0.0000 | 0.0000 |
| 30 | 18.44 | 19.71 | 0.4912 | 0.9502 | 0.0853 |
| 40 | 17.88 | 20.71 | 0.8216 | 1.3520 | 0.1213 |
| 50 | 17.02 | 22.02 | 1.1590 | 1.6703 | 0.1498 |
| 75 | 13.66 | 26.23 | 1.9448 | 2.1865 | 0.1962 |
| 100 | 8.73 | 31.27 | 2.6161 | 2.4673 | 0.2214 |
| 125 | 2.46 | 36.78 | 3.1857 | 2.6300 | 0.2359 |
| 150 | −4.94 | 42.56 | 3.6748 | 2.7303 | 0.2449 |
| 200 | −22.57 | 54.59 | 4.4773 | 2.8403 | 0.2548 |
| 250 | −43.29 | 66.96 | 5.1176 | 2.8952 | 0.2597 |
| 300 | −66.52 | 79.51 | 5.6485 | 2.9262 | 0.2625 |
| 350 | −91.85 | 92.16 | 6.1011 | 2.9453 | 0.2642 |
| 400 | −119.01 | 104.88 | 6.4952 | 2.9579 | 0.2654 |
| 450 | −147.76 | 117.64 | 6.8442 | 2.9666 | 0.2661 |
| 500 | −177.94 | 130.44 | 7.1571 | 2.9729 | 0.2667 |
| 600 | −242.02 | 156.09 | 7.6999 | 2.9811 | 0.2674 |
| 700 | −310.41 | 181.81 | 8.1598 | 2.9861 | 0.2679 |
| 800 | −382.48 | 207.55 | 8.5588 | 2.9893 | 0.2682 |
| 900 | −457.78 | 233.32 | 8.9110 | 2.9916 | 0.2684 |
| 1000 | −535.95 | 259.11 | 9.2263 | 2.9932 | 0.2685 |

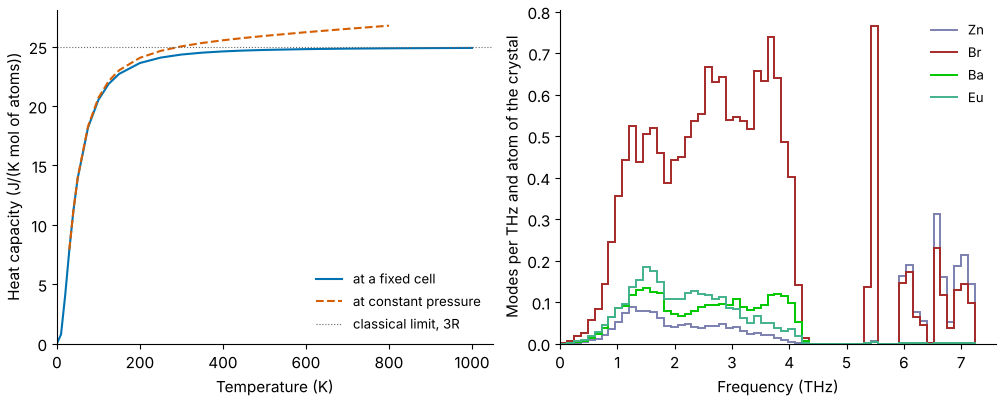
The lattice's heat capacity in F1 (left), and the density of the phonons from which it comes, divided among the elements by their shares of each mode's kinetic energy (right). The curve at constant pressure ends before the strain from warming passes 1.7% in the mean or 3% in one direction.

#### Stiffness

The cell was strained by ±0.6% in each of the six Voigt directions, with shears as engineering strains, and its atoms were relaxed each time. x, y and z are the Cartesian axes in which the conventional cell's unit vectors are a = (1.000, 0.000, 0.000), b = (0.001, 1.000, 0.000), c = (0.432, 0.224, 0.874). Stresses are in GPa, and positive in tension.

| Strain | xx | yy | zz | yz | xz | xy | Energy (meV/atom) | Largest shift (Å) |
| --- | --- | --- | --- | --- | --- | --- | --- | --- |
| +xx | 0.226 | 0.123 | 0.088 | 0.000 | 0.001 | 0.000 | 0.141 | 0.016 |
| −xx | −0.238 | −0.127 | −0.095 | 0.000 | −0.001 | 0.000 | 0.147 | 0.015 |
| +yy | 0.122 | 0.277 | 0.099 | 0.000 | −0.001 | −0.003 | 0.172 | 0.014 |
| −yy | −0.128 | −0.290 | −0.105 | 0.000 | 0.002 | 0.002 | 0.177 | 0.014 |
| +zz | 0.088 | 0.100 | 0.270 | −0.002 | 0.014 | 0.000 | 0.168 | 0.023 |
| −zz | −0.095 | −0.103 | −0.278 | 0.002 | −0.016 | 0.000 | 0.171 | 0.023 |
| +yz | 0.000 | −0.001 | −0.002 | 0.053 | −0.001 | 0.005 | 0.036 | 0.009 |
| −yz | 0.000 | −0.001 | 0.001 | −0.052 | 0.001 | −0.005 | 0.035 | 0.009 |
| +xz | 0.000 | −0.002 | 0.014 | −0.001 | 0.050 | −0.001 | 0.034 | 0.007 |
| −xz | −0.003 | 0.001 | −0.016 | 0.001 | −0.050 | 0.001 | 0.034 | 0.007 |
| +xy | −0.001 | −0.004 | 0.001 | 0.005 | −0.001 | 0.082 | 0.053 | 0.011 |
| −xy | −0.001 | 0.002 | 0.000 | −0.005 | 0.001 | −0.082 | 0.053 | 0.011 |

Each column of the stiffness is the difference between two such stresses over 0.012. So C₁₁ = (0.226 − (−0.238))/0.012 = 38.7 GPa. Making the matrix symmetric and giving it the relaxed structure's symmetry changes no entry by more than 0.1 GPa.

| C (GPa) | xx | yy | zz | yz | xz | xy |
| --- | --- | --- | --- | --- | --- | --- |
| xx | 38.7 | 20.8 | 15.2 | 0.0 | 0.2 | 0.0 |
| yy | 20.8 | 47.2 | 17.0 | 0.0 | −0.3 | −0.4 |
| zz | 15.2 | 17.0 | 45.7 | −0.3 | 2.5 | 0.1 |
| yz | 0.0 | 0.0 | −0.3 | 8.8 | −0.1 | 0.8 |
| xz | 0.2 | −0.3 | 2.5 | −0.1 | 8.3 | −0.2 |
| xy | 0.0 | −0.4 | 0.1 | 0.8 | −0.2 | 13.7 |

Its least eigenvalue is 8.1 GPa, so it resists every strain. Its inverse is the compliance S, and one over the sum of S's upper left nine entries is the static bulk modulus under even pressure, 26.0 GPa.

#### Grüneisen parameters

The force constants were calculated again in each of the twelve strained cells. A mode with eigenvector e and angular frequency ω then has γᵢ = −⟨e|∂D/∂εᵢ|e⟩/(2ω²) = −∂ln ω/∂εᵢ, where D is the dynamical matrix, and its volume parameter is the mean of γ along x, y and z. The optical modes at Γ are these. Modes within 0.005 THz share their mean. No separate long-range electric term is added to the phonons, so the splitting of longitudinal from transverse optical modes is missing at Γ and rough near it.

| Mode | THz | Mostly | γ xx | γ yy | γ zz | γ volume |
| --- | --- | --- | --- | --- | --- | --- |
| 4 | 0.80 | Br 68% | 0.98 | 1.56 | −0.85 | 0.56 |
| 5 | 1.02 | Br 71% | 1.68 | 1.19 | −1.88 | 0.33 |
| 6 | 1.07 | Br 60% | 0.92 | 0.73 | 0.09 | 0.58 |
| 7 | 1.11 | Br 64% | 2.03 | −0.20 | −0.27 | 0.52 |
| 8 | 1.14 | Br 50% | 1.55 | 1.99 | −0.09 | 1.15 |
| 9 | 1.17 | Br 67% | 2.11 | 0.61 | 2.79 | 1.84 |
| 10 | 1.18 | Br 52% | 0.69 | 1.43 | −0.09 | 0.68 |
| 11 | 1.23 | Br 66% | 3.54 | 1.14 | −0.13 | 1.52 |
| 12 | 1.25 | Br 62% | 1.79 | 1.62 | 0.38 | 1.26 |
| 13 | 1.28 | Br 56% | 3.35 | 0.55 | 0.51 | 1.47 |
| 14 | 1.31 | Br 39% | 1.16 | 2.18 | 0.27 | 1.20 |
| 15 | 1.35 | Br 56% | 2.99 | 0.51 | −0.20 | 1.10 |
| 16 | 1.36 | Br 50% | 0.95 | 0.95 | 0.66 | 0.86 |
| 17 | 1.42 | Br 39% | 2.49 | 0.98 | 1.12 | 1.53 |
| 18 | 1.51 | Br 49% | 2.92 | 0.68 | 0.38 | 1.33 |
| 19 | 1.52 | Br 39% | 1.49 | 1.38 | −0.30 | 0.86 |
| 20 | 1.53 | Br 56% | 1.35 | 1.47 | 1.55 | 1.46 |
| 21 | 1.57 | Br 68% | 3.32 | 0.64 | 0.50 | 1.49 |
| 22 | 1.59 | Br 69% | 1.69 | 1.49 | 0.99 | 1.39 |
| 23 | 1.60 | Br 84% | 1.69 | 1.49 | 0.99 | 1.39 |
| 24 | 1.63 | Br 61% | 2.48 | 1.46 | 1.63 | 1.86 |
| 25 | 1.67 | Br 73% | 1.76 | 3.18 | 1.12 | 2.02 |
| 26 | 1.72 | Br 45% | 0.83 | 2.00 | 1.22 | 1.35 |
| 27 | 1.72 | Br 54% | 0.83 | 2.00 | 1.22 | 1.35 |
| 28 | 1.76 | Br 62% | 1.62 | 1.96 | 0.79 | 1.46 |
| 29 | 1.78 | Br 63% | 2.21 | 1.54 | 1.98 | 1.91 |
| 30 | 1.81 | Br 41% | 1.23 | 1.16 | 0.82 | 1.07 |
| 31 | 1.85 | Br 53% | 1.73 | 1.97 | 1.01 | 1.57 |
| 32 | 1.86 | Br 85% | 2.55 | 2.05 | 1.46 | 2.02 |
| 33 | 1.93 | Br 80% | 1.31 | 1.45 | 1.22 | 1.33 |
| 34 | 2.02 | Br 71% | 1.34 | 2.14 | 0.42 | 1.30 |
| 35 | 2.05 | Br 62% | 1.93 | 1.37 | 1.87 | 1.72 |
| 36 | 2.13 | Br 89% | 2.19 | 2.00 | 1.59 | 1.93 |
| 37 | 2.15 | Br 67% | 2.62 | 0.40 | 0.67 | 1.23 |
| 38 | 2.17 | Br 57% | 0.87 | 1.44 | 0.88 | 1.06 |
| 39 | 2.19 | Br 73% | 2.34 | 0.03 | 0.76 | 1.04 |
| 40 | 2.27 | Br 72% | 1.11 | 1.29 | 0.73 | 1.04 |
| 41 | 2.32 | Br 85% | 2.13 | 1.44 | 1.35 | 1.64 |
| 42 | 2.35 | Br 67% | 2.02 | 0.91 | 1.22 | 1.38 |
| 43 | 2.39 | Br 62% | 1.36 | 1.03 | 1.26 | 1.22 |
| 44 | 2.45 | Br 69% | 1.67 | 1.94 | 0.51 | 1.38 |
| 45 | 2.53 | Br 75% | 2.25 | 1.11 | 1.57 | 1.64 |
| 46 | 2.56 | Br 65% | 2.32 | 1.55 | 1.65 | 1.84 |
| 47 | 2.59 | Br 68% | 1.23 | 2.38 | 0.53 | 1.38 |
| 48 | 2.62 | Br 68% | 1.54 | 1.63 | 1.30 | 1.49 |
| 49 | 2.64 | Br 62% | 2.16 | 2.12 | 1.88 | 2.05 |
| 50 | 2.66 | Br 67% | 1.83 | 2.06 | 1.38 | 1.76 |
| 51 | 2.66 | Br 65% | 1.83 | 2.06 | 1.38 | 1.76 |
| 52 | 2.69 | Br 81% | 2.35 | 2.41 | 1.28 | 2.02 |
| 53 | 2.75 | Br 58% | 1.04 | 2.14 | 1.92 | 1.70 |
| 54 | 2.78 | Br 61% | 1.72 | 1.75 | 1.24 | 1.57 |
| 55 | 2.79 | Br 79% | 1.72 | 1.75 | 1.24 | 1.57 |
| 56 | 2.87 | Br 74% | 1.22 | 2.49 | 0.98 | 1.56 |
| 57 | 2.88 | Br 71% | 2.02 | 1.77 | 0.91 | 1.57 |
| 58 | 2.89 | Br 70% | 1.15 | 1.68 | 1.32 | 1.38 |
| 59 | 2.91 | Br 79% | 1.59 | 1.12 | 0.67 | 1.12 |
| 60 | 2.94 | Br 76% | 1.95 | 1.64 | 1.32 | 1.64 |
| 61 | 3.03 | Br 76% | 1.70 | 1.24 | 1.17 | 1.37 |
| 62 | 3.03 | Br 70% | 1.70 | 1.24 | 1.17 | 1.37 |
| 63 | 3.04 | Br 54% | 1.20 | 1.70 | 1.46 | 1.46 |
| 64 | 3.12 | Br 75% | 1.54 | 1.84 | 1.34 | 1.57 |
| 65 | 3.13 | Br 80% | 1.50 | 2.26 | 1.44 | 1.73 |
| 66 | 3.14 | Br 91% | 1.49 | 1.91 | 1.31 | 1.57 |
| 67 | 3.20 | Br 73% | 1.30 | 1.95 | 1.39 | 1.55 |
| 68 | 3.24 | Br 79% | 2.08 | 1.65 | 1.41 | 1.71 |
| 69 | 3.27 | Br 59% | 1.38 | 1.93 | 1.87 | 1.73 |
| 70 | 3.32 | Br 77% | 1.82 | 1.74 | 1.65 | 1.74 |
| 71 | 3.35 | Br 79% | 1.76 | 1.65 | 1.42 | 1.61 |
| 72 | 3.39 | Br 82% | 1.62 | 1.44 | 1.50 | 1.52 |
| 73 | 3.40 | Br 78% | 1.12 | 1.45 | 1.52 | 1.36 |
| 74 | 3.44 | Br 66% | 1.47 | 2.17 | 1.70 | 1.78 |
| 75 | 3.45 | Br 66% | 1.57 | 2.54 | 2.05 | 2.05 |
| 76 | 3.49 | Br 86% | 1.37 | 1.55 | 1.84 | 1.59 |
| 77 | 3.50 | Br 73% | 1.37 | 1.30 | 1.52 | 1.40 |
| 78 | 3.56 | Br 78% | 1.48 | 1.85 | 1.71 | 1.68 |
| 79 | 3.59 | Br 82% | 1.53 | 1.83 | 1.98 | 1.78 |
| 80 | 3.62 | Br 74% | 1.36 | 1.95 | 1.79 | 1.70 |
| 81 | 3.62 | Br 85% | 1.27 | 1.93 | 1.30 | 1.50 |
| 82 | 3.69 | Br 75% | 1.35 | 2.35 | 2.32 | 2.01 |
| 83 | 3.73 | Br 81% | 1.00 | 1.82 | 1.34 | 1.39 |
| 84 | 3.77 | Br 76% | 1.41 | 1.92 | 1.75 | 1.70 |
| 85 | 3.77 | Br 79% | 1.41 | 1.92 | 1.75 | 1.70 |
| 86 | 3.82 | Br 83% | 1.54 | 0.95 | 1.72 | 1.40 |
| 87 | 3.83 | Br 80% | 1.40 | 1.34 | 1.86 | 1.53 |
| 88 | 3.83 | Br 62% | 1.40 | 1.34 | 1.86 | 1.53 |
| 89 | 3.87 | Br 85% | 1.92 | 1.83 | 1.25 | 1.67 |
| 90 | 3.95 | Br 70% | 1.54 | 1.39 | 2.29 | 1.74 |
| 91 | 3.98 | Br 84% | 1.58 | 1.40 | 1.62 | 1.54 |
| 92 | 4.03 | Br 86% | 1.68 | 1.30 | 1.67 | 1.55 |
| 93 | 5.43 | Br 98% | 0.50 | 0.68 | 0.87 | 0.68 |
| 94 | 5.44 | Br 97% | 0.52 | 0.59 | 0.87 | 0.66 |
| 95 | 5.46 | Br 99% | 0.59 | 0.74 | 0.97 | 0.77 |
| 96 | 5.51 | Br 97% | 0.54 | 0.87 | 0.77 | 0.72 |
| 97 | 5.93 | Zn 53% | 0.49 | 0.75 | 1.19 | 0.81 |
| 98 | 5.97 | Zn 53% | 0.40 | 0.85 | 1.34 | 0.86 |
| 99 | 6.12 | Zn 50% | 0.44 | 1.02 | 1.09 | 0.85 |
| 100 | 6.32 | Zn 53% | 0.36 | 1.05 | 1.08 | 0.83 |
| 101 | 6.56 | Zn 58% | 0.89 | 0.19 | 1.01 | 0.70 |
| 102 | 6.59 | Zn 57% | 0.81 | 0.29 | 1.03 | 0.71 |
| 103 | 6.64 | Zn 57% | 0.85 | 0.35 | 1.03 | 0.74 |
| 104 | 6.68 | Zn 57% | 0.48 | 0.86 | 1.06 | 0.80 |
| 105 | 6.94 | Zn 58% | 0.15 | 1.09 | 1.29 | 0.84 |
| 106 | 6.95 | Zn 60% | 0.19 | 1.07 | 1.23 | 0.83 |
| 107 | 7.06 | Zn 59% | 0.35 | 0.88 | 1.12 | 0.78 |
| 108 | 7.06 | Zn 60% | 0.35 | 0.88 | 1.12 | 0.78 |

Over the whole mesh, with the branches numbered by frequency at each wave vector:

| Branch | Range (THz) | Mean γ | Its standard deviation | Heat capacity at 300 K (k) | Mostly |
| --- | --- | --- | --- | --- | --- |
| 1 | 0.12 to 0.86 | 1.30 | 0.49 | 0.999 | Br 57% |
| 2 | 0.13 to 0.91 | 1.07 | 0.39 | 0.999 | Br 58% |
| 3 | 0.25 to 1.00 | 1.04 | 0.54 | 0.999 | Br 59% |
| 4 | 0.63 to 1.03 | 1.12 | 0.43 | 0.998 | Br 61% |
| 5 | 0.88 to 1.07 | 1.01 | 0.39 | 0.998 | Br 62% |
| 6 | 0.93 to 1.11 | 0.98 | 0.31 | 0.998 | Br 61% |
| 7 | 0.99 to 1.16 | 1.05 | 0.35 | 0.998 | Br 60% |
| 8 | 1.03 to 1.18 | 1.09 | 0.34 | 0.997 | Br 61% |
| 9 | 1.08 to 1.20 | 1.07 | 0.32 | 0.997 | Br 63% |
| 10 | 1.14 to 1.25 | 1.17 | 0.30 | 0.997 | Br 64% |
| 11 | 1.16 to 1.27 | 1.19 | 0.28 | 0.997 | Br 65% |
| 12 | 1.20 to 1.31 | 1.12 | 0.27 | 0.997 | Br 60% |
| 13 | 1.23 to 1.35 | 1.11 | 0.24 | 0.996 | Br 58% |
| 14 | 1.25 to 1.39 | 1.15 | 0.23 | 0.996 | Br 58% |
| 15 | 1.30 to 1.41 | 1.14 | 0.24 | 0.996 | Br 55% |
| 16 | 1.33 to 1.45 | 1.21 | 0.23 | 0.996 | Br 55% |
| 17 | 1.38 to 1.48 | 1.24 | 0.24 | 0.996 | Br 54% |
| 18 | 1.41 to 1.51 | 1.27 | 0.23 | 0.995 | Br 55% |
| 19 | 1.45 to 1.54 | 1.33 | 0.27 | 0.995 | Br 55% |
| 20 | 1.48 to 1.56 | 1.39 | 0.25 | 0.995 | Br 57% |
| 21 | 1.51 to 1.61 | 1.43 | 0.25 | 0.995 | Br 56% |
| 22 | 1.54 to 1.63 | 1.41 | 0.26 | 0.995 | Br 57% |
| 23 | 1.55 to 1.67 | 1.42 | 0.24 | 0.994 | Br 58% |
| 24 | 1.59 to 1.70 | 1.45 | 0.22 | 0.994 | Br 60% |
| 25 | 1.62 to 1.74 | 1.43 | 0.23 | 0.994 | Br 58% |
| 26 | 1.66 to 1.77 | 1.39 | 0.18 | 0.994 | Br 58% |
| 27 | 1.69 to 1.84 | 1.41 | 0.25 | 0.994 | Br 57% |
| 28 | 1.73 to 1.91 | 1.46 | 0.23 | 0.993 | Br 58% |
| 29 | 1.75 to 1.93 | 1.46 | 0.20 | 0.993 | Br 61% |
| 30 | 1.79 to 1.95 | 1.51 | 0.20 | 0.993 | Br 62% |
| 31 | 1.81 to 2.01 | 1.56 | 0.24 | 0.992 | Br 66% |
| 32 | 1.83 to 2.02 | 1.49 | 0.21 | 0.992 | Br 64% |
| 33 | 1.91 to 2.06 | 1.49 | 0.23 | 0.992 | Br 67% |
| 34 | 1.96 to 2.10 | 1.51 | 0.19 | 0.991 | Br 69% |
| 35 | 2.02 to 2.15 | 1.42 | 0.19 | 0.991 | Br 68% |
| 36 | 2.07 to 2.19 | 1.42 | 0.19 | 0.990 | Br 67% |
| 37 | 2.10 to 2.22 | 1.40 | 0.20 | 0.990 | Br 66% |
| 38 | 2.13 to 2.26 | 1.42 | 0.21 | 0.990 | Br 67% |
| 39 | 2.18 to 2.29 | 1.46 | 0.21 | 0.989 | Br 68% |
| 40 | 2.21 to 2.33 | 1.42 | 0.21 | 0.989 | Br 67% |
| 41 | 2.26 to 2.37 | 1.46 | 0.22 | 0.989 | Br 69% |
| 42 | 2.29 to 2.40 | 1.49 | 0.19 | 0.988 | Br 68% |
| 43 | 2.33 to 2.43 | 1.50 | 0.22 | 0.988 | Br 69% |
| 44 | 2.36 to 2.48 | 1.54 | 0.19 | 0.988 | Br 69% |
| 45 | 2.40 to 2.53 | 1.60 | 0.21 | 0.987 | Br 69% |
| 46 | 2.44 to 2.56 | 1.62 | 0.17 | 0.987 | Br 69% |
| 47 | 2.46 to 2.59 | 1.59 | 0.17 | 0.987 | Br 70% |
| 48 | 2.50 to 2.62 | 1.66 | 0.18 | 0.986 | Br 72% |
| 49 | 2.54 to 2.63 | 1.63 | 0.17 | 0.986 | Br 72% |
| 50 | 2.56 to 2.67 | 1.58 | 0.15 | 0.986 | Br 73% |
| 51 | 2.60 to 2.69 | 1.58 | 0.17 | 0.985 | Br 73% |
| 52 | 2.62 to 2.72 | 1.60 | 0.15 | 0.985 | Br 73% |
| 53 | 2.65 to 2.77 | 1.58 | 0.14 | 0.985 | Br 72% |
| 54 | 2.69 to 2.81 | 1.55 | 0.14 | 0.984 | Br 72% |
| 55 | 2.72 to 2.83 | 1.51 | 0.13 | 0.984 | Br 72% |
| 56 | 2.74 to 2.86 | 1.49 | 0.14 | 0.983 | Br 72% |
| 57 | 2.76 to 2.89 | 1.49 | 0.16 | 0.983 | Br 72% |
| 58 | 2.80 to 2.94 | 1.50 | 0.16 | 0.983 | Br 72% |
| 59 | 2.81 to 2.97 | 1.47 | 0.14 | 0.982 | Br 72% |
| 60 | 2.86 to 2.99 | 1.53 | 0.16 | 0.982 | Br 71% |
| 61 | 2.90 to 3.03 | 1.59 | 0.15 | 0.981 | Br 71% |
| 62 | 2.95 to 3.05 | 1.54 | 0.15 | 0.981 | Br 70% |
| 63 | 2.98 to 3.11 | 1.48 | 0.15 | 0.980 | Br 71% |
| 64 | 3.02 to 3.15 | 1.53 | 0.14 | 0.980 | Br 70% |
| 65 | 3.06 to 3.19 | 1.55 | 0.15 | 0.980 | Br 70% |
| 66 | 3.09 to 3.20 | 1.56 | 0.14 | 0.979 | Br 74% |
| 67 | 3.14 to 3.25 | 1.56 | 0.14 | 0.979 | Br 74% |
| 68 | 3.17 to 3.31 | 1.59 | 0.14 | 0.978 | Br 76% |
| 69 | 3.21 to 3.34 | 1.60 | 0.14 | 0.978 | Br 76% |
| 70 | 3.26 to 3.36 | 1.59 | 0.14 | 0.977 | Br 76% |
| 71 | 3.30 to 3.41 | 1.59 | 0.14 | 0.976 | Br 78% |
| 72 | 3.34 to 3.44 | 1.63 | 0.12 | 0.976 | Br 77% |
| 73 | 3.36 to 3.47 | 1.67 | 0.12 | 0.975 | Br 79% |
| 74 | 3.40 to 3.51 | 1.72 | 0.12 | 0.975 | Br 80% |
| 75 | 3.44 to 3.54 | 1.70 | 0.12 | 0.974 | Br 80% |
| 76 | 3.48 to 3.59 | 1.68 | 0.09 | 0.974 | Br 80% |
| 77 | 3.51 to 3.60 | 1.67 | 0.08 | 0.973 | Br 79% |
| 78 | 3.55 to 3.63 | 1.69 | 0.09 | 0.973 | Br 79% |
| 79 | 3.59 to 3.69 | 1.72 | 0.10 | 0.972 | Br 79% |
| 80 | 3.61 to 3.72 | 1.68 | 0.11 | 0.972 | Br 79% |
| 81 | 3.63 to 3.74 | 1.67 | 0.12 | 0.971 | Br 80% |
| 82 | 3.67 to 3.76 | 1.69 | 0.11 | 0.971 | Br 80% |
| 83 | 3.71 to 3.78 | 1.68 | 0.10 | 0.971 | Br 79% |
| 84 | 3.74 to 3.82 | 1.65 | 0.11 | 0.970 | Br 79% |
| 85 | 3.77 to 3.92 | 1.65 | 0.08 | 0.969 | Br 80% |
| 86 | 3.79 to 3.95 | 1.60 | 0.08 | 0.969 | Br 78% |
| 87 | 3.82 to 4.01 | 1.57 | 0.10 | 0.968 | Br 77% |
| 88 | 3.83 to 4.04 | 1.55 | 0.09 | 0.968 | Br 76% |
| 89 | 3.87 to 4.06 | 1.56 | 0.09 | 0.967 | Br 75% |
| 90 | 3.94 to 4.15 | 1.48 | 0.11 | 0.966 | Br 74% |
| 91 | 3.97 to 4.21 | 1.44 | 0.10 | 0.965 | Br 72% |
| 92 | 4.02 to 4.27 | 1.41 | 0.10 | 0.964 | Br 68% |
| 93 | 5.41 to 5.44 | 0.69 | 0.01 | 0.939 | Br 98% |
| 94 | 5.43 to 5.46 | 0.71 | 0.02 | 0.939 | Br 98% |
| 95 | 5.44 to 5.49 | 0.73 | 0.02 | 0.939 | Br 98% |
| 96 | 5.47 to 5.51 | 0.72 | 0.01 | 0.938 | Br 98% |
| 97 | 5.94 to 6.05 | 0.85 | 0.03 | 0.927 | Zn 52% |
| 98 | 5.97 to 6.09 | 0.86 | 0.03 | 0.926 | Zn 52% |
| 99 | 6.06 to 6.22 | 0.83 | 0.03 | 0.924 | Zn 52% |
| 100 | 6.14 to 6.38 | 0.82 | 0.02 | 0.921 | Zn 53% |
| 101 | 6.52 to 6.57 | 0.74 | 0.03 | 0.913 | Zn 57% |
| 102 | 6.57 to 6.63 | 0.72 | 0.03 | 0.912 | Zn 57% |
| 103 | 6.62 to 6.71 | 0.73 | 0.02 | 0.911 | Zn 57% |
| 104 | 6.68 to 6.85 | 0.72 | 0.05 | 0.908 | Zn 57% |
| 105 | 6.88 to 7.01 | 0.83 | 0.02 | 0.903 | Zn 59% |
| 106 | 6.95 to 7.09 | 0.82 | 0.02 | 0.901 | Zn 59% |
| 107 | 7.01 to 7.17 | 0.80 | 0.03 | 0.899 | Zn 59% |
| 108 | 7.06 to 7.24 | 0.73 | 0.05 | 0.898 | Zn 59% |

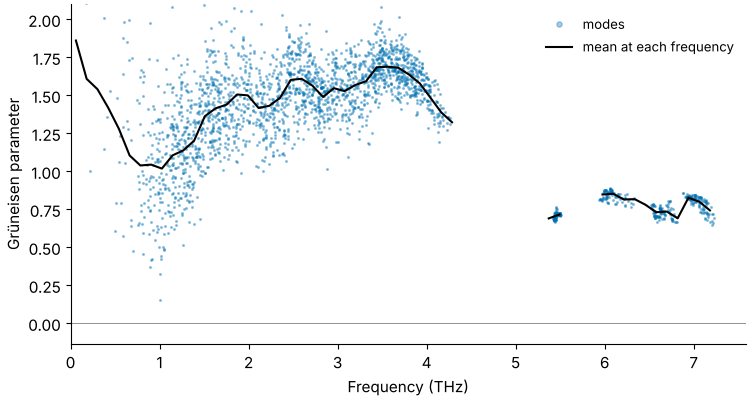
The volume Grüneisen parameters of 2,500 modes of F1 picked at random from the mesh, of which 6 lie outside the plot. A positive one softens as the crystal swells. Modes with a negative one hold 0.0% of the heat capacity at 300 K.

#### Expansion to first order

Warming at a fixed cell builds up a thermal pressure, positive in compression, whose slope with temperature is Σ c·γᵢ/V over the modes, where c is a mode's heat capacity. Letting the cell yield turns that into α = S·Σ c·γ/V. At 300 K, Cv = 2.9262 k per atom and V = 32.235 Å³ per atom, so Cv/V = 1.2533 MPa/K.

| Direction | γ, weighted by heat capacity | Thermal pressure's slope (MPa/K) | α (10⁻⁶/K) |
| --- | --- | --- | --- |
| xx | 1.530 | 1.917 | 34.92 |
| yy | 1.433 | 1.796 | 18.56 |
| zz | 1.124 | 1.409 | 11.54 |
| yz | 0.006 | 0.007 | 1.47 |
| xz | 0.119 | 0.149 | 14.15 |
| xy | −0.008 | −0.010 | −0.12 |

The first three add up to a volume coefficient of 65.0×10⁻⁶/K, and the shears are engineering strains. The tensor's principal values are 9.5, 18.6, 36.9×10⁻⁶/K. Zero-point motion alone swells the static cell by 0.46% in volume. The heat capacity at constant pressure adds T·V·α·C·α, which is 0.0831 k per atom at 300 K.

| T (K) | γ = αBV/Cv | α along a (10⁻⁶/K) | along b | along c | α volume | Volume over the static one (%) | Cp (J/(K mol of atoms)) |
| --- | --- | --- | --- | --- | --- | --- | --- |
| 30 | 1.351 | 16.36 | 5.00 | 5.84 | 21.11 | 0.478 | 7.910 |
| 40 | 1.382 | 21.46 | 7.89 | 8.97 | 30.72 | 0.504 | 11.265 |
| 50 | 1.393 | 25.01 | 10.21 | 11.54 | 38.25 | 0.539 | 13.931 |
| 75 | 1.389 | 29.87 | 13.84 | 15.80 | 49.94 | 0.651 | 18.285 |
| 100 | 1.378 | 32.04 | 15.71 | 18.12 | 55.90 | 0.784 | 20.688 |
| 125 | 1.369 | 33.15 | 16.74 | 19.46 | 59.22 | 0.928 | 22.109 |
| 150 | 1.364 | 33.78 | 17.37 | 20.28 | 61.22 | 1.079 | 23.010 |
| 200 | 1.357 | 34.43 | 18.04 | 21.18 | 63.37 | 1.391 | 24.055 |
| 250 | 1.353 | 34.74 | 18.37 | 21.62 | 64.42 | 1.711 | 24.638 |
| 300 | 1.351 | 34.92 | 18.56 | 21.88 | 65.01 | 2.035 | 25.021 |
| 350 | 1.350 | 35.02 | 18.67 | 22.03 | 65.38 | 2.361 | 25.303 |
| 400 | 1.349 | 35.09 | 18.75 | 22.13 | 65.61 | 2.688 | 25.531 |
| 450 | 1.348 | 35.13 | 18.80 | 22.20 | 65.78 | 3.017 | 25.725 |
| 500 | 1.348 | 35.17 | 18.84 | 22.25 | 65.90 | 3.346 | 25.899 |
| 600 | 1.348 | 35.21 | 18.88 | 22.32 | 66.05 | 4.006 | 26.210 |
| 700 | 1.347 | 35.24 | 18.91 | 22.36 | 66.15 | 4.667 | 26.493 |
| 800 | 1.347 | 35.25 | 18.93 | 22.39 | 66.21 | 5.329 | 26.761 |

Under 30 K the mesh is too coarse for the few modes that count. By 900 K the strain from warming has passed 1.7% in the mean or 3% in one direction, and a theory of first order gives no value.

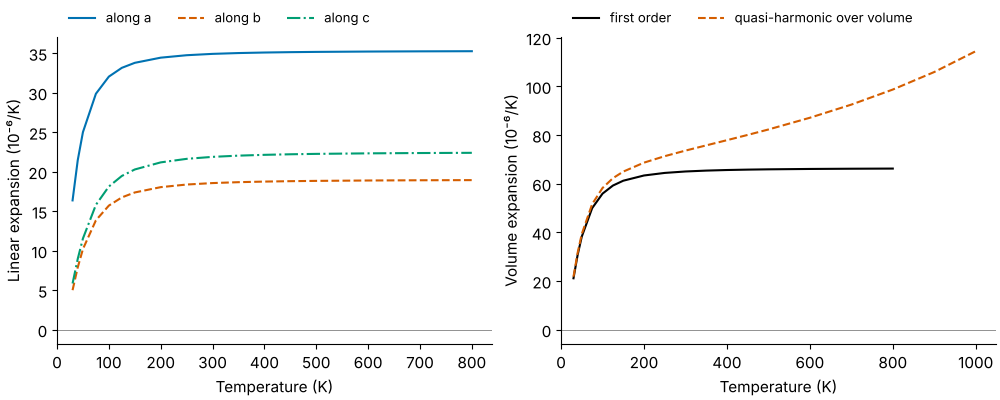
The coefficients of thermal expansion of F1, along the conventional cell's axes to first order (left) and of its volume (right). The first-order curves end before the strain from warming passes 1.7% in the mean or 3% in one direction. The quasi-harmonic curve ends where its least free energy leaves the volumes in the fit, or at 1,000 K.

#### The quasi-harmonic approximation over volume

At each of these volumes the cell's shape and the atoms were relaxed in the static potential, and the phonons were calculated again. Energies are in meV per atom, the static one being measured from the static minimum.

| Change (%) | Volume (Å³/atom) | Static energy | Static pressure (GPa) | Lowest mode (THz) | Mean (THz) | Phonons' free energy at 0 K | 300 K | 600 K | 900 K | In the fit |
| --- | --- | --- | --- | --- | --- | --- | --- | --- | --- | --- |
| −3.5 | 31.107 | 3.48 | 1.026 | 0.12 | 3.176 | 19.70 | −62.82 | −234.75 | −446.91 | yes |
| −2.0 | 31.591 | 1.10 | 0.558 | 0.12 | 3.115 | 19.32 | −64.39 | −237.84 | −451.53 | yes |
| −1.0 | 31.913 | 0.27 | 0.270 | 0.12 | 3.075 | 19.08 | −65.45 | −239.92 | −454.64 | yes |
| 0.0 | 32.235 | 0.00 | 0.000 | 0.12 | 3.036 | 18.83 | −66.52 | −242.02 | −457.78 | yes |
| 1.0 | 32.558 | 0.26 | −0.251 | 0.11 | 2.997 | 18.59 | −67.61 | −244.17 | −460.99 | yes |
| 2.0 | 32.880 | 1.00 | −0.486 | 0.11 | 2.960 | 18.36 | −68.67 | −246.26 | −464.12 | yes |
| 3.5 | 33.364 | 2.96 | −0.807 | 0.11 | 2.907 | 18.03 | −70.26 | −249.40 | −468.81 | yes |
| 5.0 | 33.847 | 5.84 | −1.095 | 0.11 | 2.857 | 17.73 | −71.78 | −252.39 | −473.29 | yes |
| 7.0 | 34.492 | 10.94 | −1.430 | 0.10 | 2.795 | 17.34 | −73.83 | −256.44 | −479.35 | yes |
| 9.5 | 35.298 | 19.03 | −1.771 | 0.09 | 2.721 | 16.88 | −76.53 | −261.79 | −487.36 | yes |

The static energy is fitted by a third-order Birch–Murnaghan curve, which gives the calculated pressures within 0.02 GPa, and the phonons' free energy by a parabola, which misses it at 300 K by at most 0.063 meV per atom. Their sum F is least at the equilibrium volume. There B = V·∂²F/∂V², α = (∂s/∂V)/B with s the entropy, and Cp = Cv + T·V·B·α².

| T (K) | Volume (Å³/atom) | B (GPa) | α volume (10⁻⁶/K) | The same to first order | Cp (J/(K mol of atoms)) |
| --- | --- | --- | --- | --- | --- |
| 0 | 32.3800 | 25.7 | 0.0 | 0.0 | 0.000 |
| 50 | 32.4082 | 25.4 | 39.3 | 38.3 | 14.018 |
| 75 | 32.4449 | 25.2 | 51.6 | 49.9 | 18.359 |
| 100 | 32.4900 | 24.9 | 58.2 | 55.9 | 20.749 |
| 125 | 32.5392 | 24.7 | 62.2 | 59.2 | 22.160 |
| 150 | 32.5905 | 24.4 | 65.0 | 61.2 | 23.056 |
| 200 | 32.7005 | 23.9 | 68.6 | 63.4 | 24.100 |
| 250 | 32.8147 | 23.4 | 71.3 | 64.4 | 24.693 |
| 300 | 32.9342 | 22.8 | 73.6 | 65.0 | 25.094 |
| 350 | 33.0567 | 22.3 | 75.7 | 65.4 | 25.404 |
| 400 | 33.1846 | 21.8 | 77.9 | 65.6 | 25.669 |
| 450 | 33.3155 | 21.2 | 80.0 | 65.8 | 25.911 |
| 500 | 33.4507 | 20.7 | 82.3 | 65.9 | 26.143 |
| 600 | 33.7356 | 19.5 | 87.1 | 66.1 | 26.607 |
| 700 | 34.0394 | 18.4 | 92.5 | 66.1 | 27.099 |
| 800 | 34.3663 | 17.2 | 98.7 | 66.2 | 27.645 |
| 900 | 34.7194 | 16.1 | 105.9 | none | 28.270 |
| 1000 | 35.1038 | 14.8 | 114.4 | none | 29.003 |

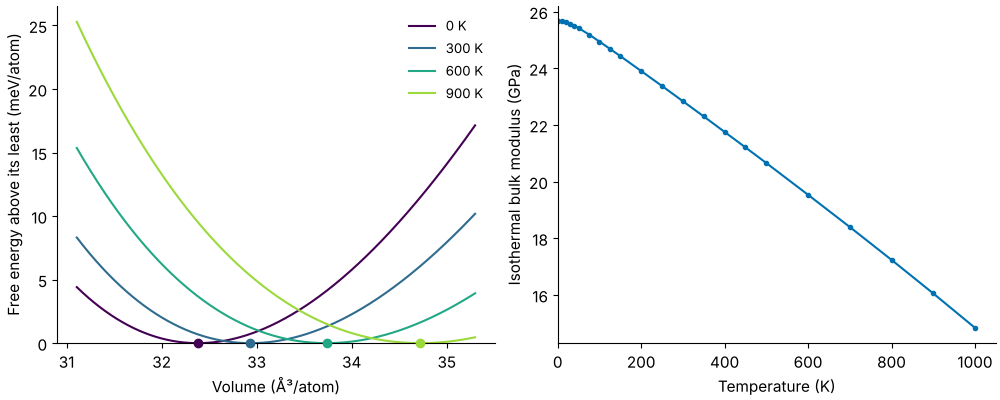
The fitted quasi-harmonic free energy of F1 against volume, each curve measured from its own lowest value, with a dot on each minimum that lies inside the range (left). The bulk modulus is the curvature at the minimum (right).

#### Error bars

The first-order calculation was repeated with a supercell of 108 atoms, a mesh of 6×6×6 and strains of ±1.0%. Its lowest mode is 0.09 THz. At 300 K the two runs give the following.

| Run | α along a (10⁻⁶/K) | along b | along c | α volume | γ = αBV/Cv | Static B (GPa) | Cp (J/(K mol of atoms)) | Entropy (J/(K mol of atoms)) |
| --- | --- | --- | --- | --- | --- | --- | --- | --- |
| Main | 34.92 | 18.56 | 21.88 | 65.01 | 1.35 | 26.05 | 25.02 | 46.96 |
| Repeated | 35.42 | 18.91 | 21.34 | 65.89 | 1.37 | 26.03 | 25.04 | 47.04 |

The fit over volume was repeated without an outer volume.

| Fit | B (GPa) | α volume (10⁻⁶/K) |
| --- | --- | --- |
| All volumes | 22.84 | 73.59 |
| Without the smallest | 22.90 | 73.45 |
| Without the largest | 23.07 | 72.53 |

The potential was tested against r²SCAN+rVV10 (with one collinear order of the spins, and U = 5.30 eV on Eu, from the calculation of U) in a cell of 36 atoms of F1, at rest and with every atom moved at random by about 0.06 Å along each axis, one way and then the opposite way. The part of the forces that changes sign is harmonic, and the part that keeps its sign is anharmonic.

| Part | DFT's rms force (eV/Å) | The potential's over DFT's, by least squares | Rms miss |
| --- | --- | --- | --- |
| Harmonic | 0.3319 | 1.01 | 4% |
| Anharmonic | 0.0779 | 1.03 | 9% |

Scaling each set of constants to match DFT gives a further row. The expansion goes as the cubic constants over the square of the harmonic ones, γ as their plain ratio, B as the harmonic ones, and the entropy as −1.5R times their logarithm.

| Value | Source | Arithmetic | Change |
| --- | --- | --- | --- |
| Volume expansion, first order (10⁻⁶/K) | supercell, mesh and strain | 65.89 − 65.01 | 0.88 |
| Volume expansion, first order (10⁻⁶/K) | the two theories | 73.59 − 65.01 | 8.58 |
| Volume expansion, first order (10⁻⁶/K) | the potential against DFT | 65.01 × (1.01²/1.03 − 1) | −0.62 |
| Volume expansion, quasi-harmonic over volume (10⁻⁶/K) | the two theories | 65.01 − 73.59 | −8.58 |
| Volume expansion, quasi-harmonic over volume (10⁻⁶/K) | the fit's range | 72.53 − 73.59 | −1.06 |
| Volume expansion, quasi-harmonic over volume (10⁻⁶/K) | the potential against DFT | 73.59 × (1.01²/1.03 − 1) | −0.71 |
| Grüneisen parameter, αBV/Cv | supercell, mesh and strain | 1.37 − 1.35 | 0.02 |
| Grüneisen parameter, αBV/Cv | the two theories | 8.58 × 0.0208, which is BV/Cv in 10⁶ K | 0.18 |
| Grüneisen parameter, αBV/Cv | the potential against DFT | 1.35 × (1.01/1.03 − 1) | −0.03 |
| Cp (J/(K mol of atoms)) | supercell, mesh and strain | 25.04 − 25.02 | 0.02 |
| Cp (J/(K mol of atoms)) | the expansion's bar | 2 × 8.65/65.01 × 0.69, which is Cp − Cv | 0.18 |
| Vibrational entropy (J/(K mol of atoms)) | supercell, mesh and strain | 47.04 − 46.96 | 0.08 |
| Vibrational entropy (J/(K mol of atoms)) | the potential against DFT | 1.5R × ln 1.01 | 0.12 |
| Static bulk modulus (GPa) | supercell, mesh and strain | 26.03 − 26.05 | −0.02 |
| Static bulk modulus (GPa) | the potential against DFT | 26.05 × (1/1.01 − 1) | −0.26 |
| Bulk modulus, quasi-harmonic over volume (GPa) | the fit's range | 23.07 − 22.84 | 0.23 |
| Bulk modulus, quasi-harmonic over volume (GPa) | the potential against DFT | 22.84 × (1/1.01 − 1) | −0.23 |

A value's bar is the root of the sum of the squares of its changes, and at least one in the last place that is printed.

### The polymorph's values

| At 300 K | Value | Error bar | The bar covers |
| --- | --- | --- | --- |
| Volume expansion, first order (10⁻⁶/K) | 65.0 | ±8.6 | supercell, mesh and strain; the two theories; the potential against DFT |
| Volume expansion, quasi-harmonic over volume (10⁻⁶/K) | 73.6 | ±8.7 | the two theories; the fit's range; the potential against DFT |
| Grüneisen parameter, αBV/Cv | 1.35 | ±0.18 | supercell, mesh and strain; the two theories; the potential against DFT |
| Cp (J/(K mol of atoms)) | 25.02 | ±0.18 | supercell, mesh and strain; the expansion's bar |
| Vibrational entropy (J/(K mol of atoms)) | 46.96 | ±0.14 | supercell, mesh and strain; the potential against DFT |
| Static bulk modulus (GPa) | 26.0 | ±0.3 | supercell, mesh and strain; the potential against DFT |
| Bulk modulus, quasi-harmonic over volume (GPa) | 22.8 | ±0.3 | the fit's range; the potential against DFT |
| Cp (J/(g K)) | 0.270 | ±0.002 | supercell, mesh and strain; the expansion's bar |
| Debye temperature of the hot limit, from the mean square frequency (K) | 214 | not calculated | nothing |

The linear expansion of F1 at 300 K, to first order and in 10⁻⁶/K, is:

| Run | Along a | Along b | Along c | Least principal value | Middle | Greatest |
| --- | --- | --- | --- | --- | --- | --- |
| Main | 34.9 | 18.6 | 21.9 | 9.5 | 18.6 | 36.9 |
| Repeated with other settings | 35.4 | 18.9 | 21.3 | 10.1 | 18.9 | 36.9 |

As a test, six supercells were drawn from the harmonic phonons' own distribution of displacements, with zero-point motion. This is the rms force that the harmonic constants miss in them, as a share of the whole, at the first of 100, 300 and 600 K where it passes 40%. A large share need not shift an element's mean frequency much.

| T (K) | All atoms of F1 | Zn | Br | Ba | Eu |
| --- | --- | --- | --- | --- | --- |
| 600 | 46% | 40% | 45% | 40% | 63% |

No bar covers anharmonicity beyond the quasi-harmonic level or the functional's error. The test against DFT enters only as overall ratios of the forces in a fixed cell, and strains nothing, so the potential's error can be far over these bars, most of all in the bulk modulus. The potential has no spins, so magnetic order, its heat capacity and its coupling to the lattice are left out. In F1 46% of the rms force at 600 K isn't harmonic, so its values at that temperature and above are rough. No separate long-range electric term is added to the phonons, so the splitting of longitudinal from transverse optical modes is missing at Γ and rough near it. Values above room temperature assume that the phase survives.

## Thermal conductivity of the lattice of polymorph F1

The phonons here are calculated in the learned interatomic potential that was used for the structure search.

Phonons carry heat in two ways. Each mode travels as a particle until it is scattered, which gives κ = Σ c·v·v·τ/V from its heat capacity c, group velocity v and lifetime τ. Where branches lie closer together than their widths, heat also passes between them like a wave. That second part, the coherence, comes from the terms of the Green–Kubo formula that join two different branches at one wave vector, each weighted by a Lorentzian of their difference in frequency with the sum of their widths. It is negligible in simple crystals, but its share grows with temperature, and it can dominate in large or soft cells. Both need the modes' widths, and so the cubic part of the energy.

Polymorph F1's values are those of ordering S2 (P-1, 36 atoms) alone. It stands for 98% of the weight at 300 K, which is its own and that of any other orderings that weren't calculated and are assigned to it. It is periodic, so disorder among the sites isn't included.

### Polymorph F1

The structure (36 atoms in the primitive cell) is at rest in the potential, and its harmonic constants come from a supercell of 216 atoms.

#### How anharmonic it is

Six supercells were drawn at each temperature from the harmonic phonons' own distribution of displacements, with zero-point motion and without modes under 0.3 THz. The measure is the rms of the force that the harmonic constants miss, over the rms of the whole force. Perturbation theory is taken here to be rough where that passes 0.4.

| T (K) | All atoms | Zn | Br | Ba | Eu |
| --- | --- | --- | --- | --- | --- |
| 100 | 0.201 | 0.212 | 0.191 | 0.202 | 0.229 |
| 300 | 0.325 | 0.301 | 0.322 | 0.330 | 0.373 |
| 600 | 0.464 | 0.400 | 0.447 | 0.397 | 0.628 |

#### Third-order force constants

Each atom of the primitive cell was moved by ±0.03 Å along each axis, together with each atom within 7.00 Å of it, in a supercell of 144 atoms. That took 57,384 supercells. From the force F on a third atom, Φ = −[F(+,+) − F(+,−) − F(−,+) + F(−,−)]/(4h²), where h is the step. The constants were kept for the 35,790 ordered sets of three atoms, the first in the primitive cell, that all lie within that range of one another. They should not depend on the order of the three, and averaging over the orders changed them by 1.66%. They should also sum to zero over any one atom, since moving the whole crystal costs nothing. The cut-off breaks that rule slightly, and restoring it changed them by 0.90%.

#### Widths

A mode decays into two others, or merges with one, at a rate given by the golden rule, and its width is that rate over 2π. The sum runs over a mesh of 150 wave vectors, of which 76 are distinct, with tetrahedra for the conservation of energy. Natural isotopes add a width that doesn't depend on temperature. Widths here are full widths in THz, and a lifetime is τ = 1/(2π × width). These are the optical modes at Γ. The rule fails for a mode that is wider than its frequency, and overstates the isotopes' width in a flat branch. No separate long-range electric term is added to the phonons, so the splitting of longitudinal from transverse optical modes is missing at Γ and rough near it.

| Mode | THz | Width at 100 K | 300 K | 600 K | From isotopes | Lifetime at 300 K (ps) |
| --- | --- | --- | --- | --- | --- | --- |
| 4 | 0.80 | 0.0160 | 0.0519 | 0.1045 | 0.0000 | 3.07 |
| 5 | 1.02 | 0.0120 | 0.0390 | 0.0786 | 0.0001 | 4.07 |
| 6 | 1.07 | 0.0128 | 0.0418 | 0.0842 | 0.0001 | 3.80 |
| 7 | 1.11 | 0.0141 | 0.0459 | 0.0926 | 0.0001 | 3.45 |
| 8 | 1.14 | 0.0123 | 0.0401 | 0.0809 | 0.0001 | 3.96 |
| 9 | 1.17 | 0.0150 | 0.0493 | 0.0996 | 0.0002 | 3.21 |
| 10 | 1.18 | 0.0124 | 0.0409 | 0.0825 | 0.0001 | 3.89 |
| 11 | 1.23 | 0.0318 | 0.1027 | 0.2070 | 0.0002 | 1.55 |
| 12 | 1.25 | 0.0208 | 0.0677 | 0.1364 | 0.0002 | 2.34 |
| 13 | 1.28 | 0.0191 | 0.0615 | 0.1239 | 0.0002 | 2.58 |
| 14 | 1.31 | 0.0103 | 0.0333 | 0.0672 | 0.0001 | 4.76 |
| 15 | 1.35 | 0.0219 | 0.0703 | 0.1416 | 0.0001 | 2.26 |
| 16 | 1.36 | 0.0127 | 0.0417 | 0.0840 | 0.0001 | 3.81 |
| 17 | 1.42 | 0.0208 | 0.0671 | 0.1353 | 0.0001 | 2.37 |
| 18 | 1.51 | 0.0224 | 0.0720 | 0.1449 | 0.0003 | 2.20 |
| 19 | 1.52 | 0.0228 | 0.0741 | 0.1494 | 0.0002 | 2.14 |
| 20 | 1.53 | 0.0196 | 0.0631 | 0.1272 | 0.0003 | 2.51 |
| 21 | 1.57 | 0.0325 | 0.1042 | 0.2099 | 0.0003 | 1.52 |
| 22 | 1.59 | 0.0188 | 0.0610 | 0.1229 | 0.0003 | 2.60 |
| 23 | 1.60 | 0.0258 | 0.0838 | 0.1688 | 0.0004 | 1.89 |
| 24 | 1.63 | 0.0219 | 0.0703 | 0.1417 | 0.0003 | 2.25 |
| 25 | 1.67 | 0.0441 | 0.1428 | 0.2877 | 0.0004 | 1.11 |
| 26 | 1.72 | 0.0164 | 0.0534 | 0.1076 | 0.0002 | 2.97 |
| 27 | 1.72 | 0.0200 | 0.0646 | 0.1302 | 0.0003 | 2.45 |
| 28 | 1.76 | 0.0312 | 0.1003 | 0.2021 | 0.0002 | 1.58 |
| 29 | 1.78 | 0.0301 | 0.0972 | 0.1959 | 0.0003 | 1.63 |
| 30 | 1.81 | 0.0246 | 0.0787 | 0.1583 | 0.0002 | 2.02 |
| 31 | 1.85 | 0.0357 | 0.1145 | 0.2306 | 0.0002 | 1.39 |
| 32 | 1.86 | 0.0443 | 0.1428 | 0.2876 | 0.0002 | 1.11 |
| 33 | 1.93 | 0.0238 | 0.0753 | 0.1514 | 0.0004 | 2.10 |
| 34 | 2.02 | 0.0309 | 0.0980 | 0.1971 | 0.0003 | 1.62 |
| 35 | 2.05 | 0.0303 | 0.0956 | 0.1922 | 0.0003 | 1.66 |
| 36 | 2.13 | 0.0397 | 0.1256 | 0.2527 | 0.0004 | 1.26 |
| 37 | 2.15 | 0.0360 | 0.1131 | 0.2272 | 0.0003 | 1.40 |
| 38 | 2.17 | 0.0302 | 0.0946 | 0.1899 | 0.0003 | 1.68 |
| 39 | 2.19 | 0.0236 | 0.0746 | 0.1500 | 0.0004 | 2.12 |
| 40 | 2.27 | 0.0298 | 0.0932 | 0.1872 | 0.0005 | 1.70 |
| 41 | 2.32 | 0.0351 | 0.1091 | 0.2189 | 0.0005 | 1.45 |
| 42 | 2.35 | 0.0390 | 0.1201 | 0.2408 | 0.0006 | 1.32 |
| 43 | 2.39 | 0.0303 | 0.0938 | 0.1882 | 0.0004 | 1.69 |
| 44 | 2.45 | 0.0326 | 0.1001 | 0.2008 | 0.0004 | 1.58 |
| 45 | 2.53 | 0.0415 | 0.1267 | 0.2538 | 0.0006 | 1.25 |
| 46 | 2.56 | 0.0474 | 0.1441 | 0.2888 | 0.0004 | 1.10 |
| 47 | 2.59 | 0.0377 | 0.1158 | 0.2323 | 0.0007 | 1.37 |
| 48 | 2.62 | 0.0358 | 0.1097 | 0.2199 | 0.0007 | 1.44 |
| 49 | 2.64 | 0.0614 | 0.1866 | 0.3739 | 0.0006 | 0.850 |
| 50 | 2.66 | 0.0406 | 0.1235 | 0.2474 | 0.0009 | 1.28 |
| 51 | 2.66 | 0.0474 | 0.1444 | 0.2894 | 0.0009 | 1.09 |
| 52 | 2.69 | 0.0460 | 0.1386 | 0.2775 | 0.0009 | 1.14 |
| 53 | 2.75 | 0.0366 | 0.1117 | 0.2238 | 0.0007 | 1.42 |
| 54 | 2.78 | 0.0424 | 0.1287 | 0.2577 | 0.0007 | 1.23 |
| 55 | 2.79 | 0.0464 | 0.1415 | 0.2837 | 0.0009 | 1.12 |
| 56 | 2.87 | 0.0523 | 0.1555 | 0.3108 | 0.0008 | 1.02 |
| 57 | 2.88 | 0.0493 | 0.1482 | 0.2966 | 0.0010 | 1.07 |
| 58 | 2.89 | 0.0455 | 0.1369 | 0.2739 | 0.0008 | 1.16 |
| 59 | 2.91 | 0.0378 | 0.1149 | 0.2302 | 0.0009 | 1.37 |
| 60 | 2.94 | 0.0573 | 0.1699 | 0.3394 | 0.0009 | 0.932 |
| 61 | 3.03 | 0.0410 | 0.1227 | 0.2454 | 0.0009 | 1.29 |
| 62 | 3.03 | 0.0450 | 0.1344 | 0.2687 | 0.0008 | 1.18 |
| 63 | 3.04 | 0.0445 | 0.1328 | 0.2655 | 0.0006 | 1.19 |
| 64 | 3.12 | 0.0430 | 0.1273 | 0.2544 | 0.0005 | 1.24 |
| 65 | 3.13 | 0.0546 | 0.1609 | 0.3214 | 0.0013 | 0.981 |
| 66 | 3.14 | 0.0434 | 0.1276 | 0.2548 | 0.0013 | 1.23 |
| 67 | 3.20 | 0.0411 | 0.1209 | 0.2414 | 0.0010 | 1.31 |
| 68 | 3.24 | 0.0609 | 0.1778 | 0.3547 | 0.0011 | 0.890 |
| 69 | 3.27 | 0.0428 | 0.1272 | 0.2543 | 0.0008 | 1.24 |
| 70 | 3.32 | 0.0385 | 0.1133 | 0.2264 | 0.0007 | 1.40 |
| 71 | 3.35 | 0.0455 | 0.1341 | 0.2677 | 0.0013 | 1.18 |
| 72 | 3.39 | 0.0434 | 0.1266 | 0.2526 | 0.0014 | 1.24 |
| 73 | 3.40 | 0.0423 | 0.1232 | 0.2458 | 0.0015 | 1.28 |
| 74 | 3.44 | 0.0430 | 0.1254 | 0.2503 | 0.0016 | 1.25 |
| 75 | 3.45 | 0.0482 | 0.1415 | 0.2825 | 0.0017 | 1.11 |
| 76 | 3.49 | 0.0418 | 0.1222 | 0.2440 | 0.0022 | 1.28 |
| 77 | 3.50 | 0.0465 | 0.1355 | 0.2702 | 0.0011 | 1.17 |
| 78 | 3.56 | 0.0443 | 0.1296 | 0.2588 | 0.0018 | 1.21 |
| 79 | 3.59 | 0.0629 | 0.1819 | 0.3626 | 0.0020 | 0.866 |
| 80 | 3.62 | 0.0416 | 0.1212 | 0.2419 | 0.0013 | 1.30 |
| 81 | 3.62 | 0.0502 | 0.1461 | 0.2915 | 0.0017 | 1.08 |
| 82 | 3.69 | 0.0605 | 0.1753 | 0.3496 | 0.0028 | 0.894 |
| 83 | 3.73 | 0.0570 | 0.1661 | 0.3314 | 0.0019 | 0.947 |
| 84 | 3.77 | 0.0572 | 0.1673 | 0.3340 | 0.0027 | 0.936 |
| 85 | 3.77 | 0.0543 | 0.1563 | 0.3115 | 0.0030 | 0.999 |
| 86 | 3.82 | 0.0470 | 0.1350 | 0.2690 | 0.0029 | 1.15 |
| 87 | 3.83 | 0.0656 | 0.1888 | 0.3761 | 0.0018 | 0.835 |
| 88 | 3.83 | 0.0530 | 0.1530 | 0.3050 | 0.0016 | 1.03 |
| 89 | 3.87 | 0.0534 | 0.1526 | 0.3039 | 0.0034 | 1.02 |
| 90 | 3.95 | 0.0525 | 0.1511 | 0.3010 | 0.0019 | 1.04 |
| 91 | 3.98 | 0.0516 | 0.1479 | 0.2945 | 0.0025 | 1.06 |
| 92 | 4.03 | 0.0665 | 0.1894 | 0.3769 | 0.0063 | 0.813 |
| 93 | 5.43 | 0.0470 | 0.1328 | 0.2642 | 0.0171 | 1.06 |
| 94 | 5.44 | 0.0502 | 0.1400 | 0.2779 | 0.0318 | 0.927 |
| 95 | 5.46 | 0.0543 | 0.1533 | 0.3048 | 0.0239 | 0.899 |
| 96 | 5.51 | 0.0549 | 0.1524 | 0.3026 | 0.0000 | 1.04 |
| 97 | 5.93 | 0.0391 | 0.1162 | 0.2324 | 0.0000 | 1.37 |
| 98 | 5.97 | 0.0444 | 0.1312 | 0.2623 | 0.0161 | 1.08 |
| 99 | 6.12 | 0.0345 | 0.0997 | 0.1987 | 0.0190 | 1.34 |
| 100 | 6.32 | 0.0202 | 0.0554 | 0.1099 | 0.0172 | 2.19 |
| 101 | 6.56 | 0.0239 | 0.0647 | 0.1281 | 0.1788 | 0.654 |
| 102 | 6.59 | 0.0234 | 0.0628 | 0.1242 | 0.0607 | 1.29 |
| 103 | 6.64 | 0.0226 | 0.0604 | 0.1193 | 0.1187 | 0.888 |
| 104 | 6.68 | 0.0232 | 0.0622 | 0.1230 | 0.0120 | 2.15 |
| 105 | 6.94 | 0.0279 | 0.0747 | 0.1476 | 0.0492 | 1.28 |
| 106 | 6.95 | 0.0252 | 0.0680 | 0.1344 | 0.0413 | 1.46 |
| 107 | 7.06 | 0.0372 | 0.0988 | 0.1950 | 0.0484 | 1.08 |
| 108 | 7.06 | 0.0304 | 0.0821 | 0.1623 | 0.0609 | 1.11 |

Over the whole mesh at 300 K, with the branches numbered by frequency and the means weighted by heat capacity:

| Branch | Mean THz | Heat capacity (kJ/(m³ K)) | Mean speed (km/s) | Mean width (THz) | Particle conductivity (mW/(m K)) |
| --- | --- | --- | --- | --- | --- |
| 1 | 0.59 | 11.8 | 1.217 | 0.0278 | 57.7 |
| 2 | 0.68 | 11.8 | 1.198 | 0.0260 | 73.1 |
| 3 | 0.83 | 11.8 | 1.005 | 0.0354 | 52.4 |
| 4 | 0.91 | 11.9 | 0.714 | 0.0428 | 11.6 |
| 5 | 0.98 | 11.9 | 0.579 | 0.0459 | 7.1 |
| 6 | 1.02 | 11.9 | 0.500 | 0.0457 | 5.2 |
| 7 | 1.07 | 11.9 | 0.427 | 0.0467 | 3.5 |
| 8 | 1.12 | 11.9 | 0.435 | 0.0498 | 3.0 |
| 9 | 1.15 | 11.9 | 0.345 | 0.0484 | 2.1 |
| 10 | 1.19 | 11.9 | 0.379 | 0.0576 | 2.0 |
| 11 | 1.23 | 11.9 | 0.295 | 0.0604 | 1.4 |
| 12 | 1.26 | 11.9 | 0.338 | 0.0565 | 1.7 |
| 13 | 1.29 | 11.9 | 0.298 | 0.0575 | 1.2 |
| 14 | 1.32 | 11.9 | 0.345 | 0.0578 | 1.7 |
| 15 | 1.36 | 11.9 | 0.356 | 0.0604 | 1.6 |
| 16 | 1.39 | 11.8 | 0.342 | 0.0597 | 1.6 |
| 17 | 1.42 | 11.8 | 0.315 | 0.0606 | 1.3 |
| 18 | 1.46 | 11.8 | 0.322 | 0.0647 | 1.2 |
| 19 | 1.49 | 11.8 | 0.318 | 0.0687 | 1.1 |
| 20 | 1.52 | 11.8 | 0.281 | 0.0719 | 0.9 |
| 21 | 1.56 | 11.8 | 0.338 | 0.0755 | 1.2 |
| 22 | 1.58 | 11.8 | 0.295 | 0.0753 | 0.9 |
| 23 | 1.62 | 11.8 | 0.322 | 0.0750 | 1.1 |
| 24 | 1.65 | 11.8 | 0.283 | 0.0751 | 0.8 |
| 25 | 1.68 | 11.8 | 0.310 | 0.0764 | 1.0 |
| 26 | 1.71 | 11.8 | 0.315 | 0.0778 | 1.0 |
| 27 | 1.74 | 11.8 | 0.321 | 0.0788 | 1.0 |
| 28 | 1.78 | 11.8 | 0.363 | 0.0847 | 1.2 |
| 29 | 1.82 | 11.8 | 0.375 | 0.0871 | 1.3 |
| 30 | 1.86 | 11.8 | 0.378 | 0.0910 | 1.2 |
| 31 | 1.91 | 11.8 | 0.411 | 0.0964 | 1.4 |
| 32 | 1.95 | 11.8 | 0.370 | 0.0949 | 1.1 |
| 33 | 1.99 | 11.8 | 0.379 | 0.1018 | 1.0 |
| 34 | 2.03 | 11.8 | 0.372 | 0.1017 | 1.1 |
| 35 | 2.08 | 11.8 | 0.353 | 0.1041 | 0.9 |
| 36 | 2.12 | 11.8 | 0.363 | 0.1033 | 1.0 |
| 37 | 2.16 | 11.8 | 0.374 | 0.1047 | 1.0 |
| 38 | 2.20 | 11.8 | 0.362 | 0.1064 | 1.0 |
| 39 | 2.24 | 11.8 | 0.309 | 0.1139 | 0.6 |
| 40 | 2.28 | 11.8 | 0.320 | 0.1142 | 0.7 |
| 41 | 2.31 | 11.8 | 0.313 | 0.1187 | 0.6 |
| 42 | 2.35 | 11.8 | 0.312 | 0.1191 | 0.6 |
| 43 | 2.38 | 11.8 | 0.273 | 0.1176 | 0.5 |
| 44 | 2.42 | 11.7 | 0.331 | 0.1195 | 0.7 |
| 45 | 2.45 | 11.7 | 0.316 | 0.1250 | 0.6 |
| 46 | 2.49 | 11.7 | 0.371 | 0.1246 | 0.8 |
| 47 | 2.52 | 11.7 | 0.341 | 0.1272 | 0.7 |
| 48 | 2.55 | 11.7 | 0.312 | 0.1311 | 0.6 |
| 49 | 2.58 | 11.7 | 0.298 | 0.1320 | 0.5 |
| 50 | 2.62 | 11.7 | 0.309 | 0.1293 | 0.6 |
| 51 | 2.65 | 11.7 | 0.267 | 0.1324 | 0.4 |
| 52 | 2.68 | 11.7 | 0.285 | 0.1337 | 0.5 |
| 53 | 2.71 | 11.7 | 0.341 | 0.1316 | 0.6 |
| 54 | 2.74 | 11.7 | 0.298 | 0.1321 | 0.5 |
| 55 | 2.77 | 11.7 | 0.298 | 0.1339 | 0.5 |
| 56 | 2.80 | 11.7 | 0.316 | 0.1366 | 0.5 |
| 57 | 2.84 | 11.7 | 0.327 | 0.1347 | 0.7 |
| 58 | 2.86 | 11.7 | 0.286 | 0.1356 | 0.5 |
| 59 | 2.90 | 11.7 | 0.290 | 0.1343 | 0.5 |
| 60 | 2.93 | 11.7 | 0.296 | 0.1415 | 0.5 |
| 61 | 2.96 | 11.7 | 0.296 | 0.1428 | 0.5 |
| 62 | 3.01 | 11.7 | 0.289 | 0.1436 | 0.4 |
| 63 | 3.04 | 11.7 | 0.320 | 0.1393 | 0.6 |
| 64 | 3.08 | 11.7 | 0.332 | 0.1367 | 0.6 |
| 65 | 3.11 | 11.7 | 0.283 | 0.1321 | 0.5 |
| 66 | 3.15 | 11.6 | 0.277 | 0.1382 | 0.5 |
| 67 | 3.19 | 11.6 | 0.247 | 0.1366 | 0.3 |
| 68 | 3.23 | 11.6 | 0.306 | 0.1284 | 0.5 |
| 69 | 3.27 | 11.6 | 0.267 | 0.1277 | 0.4 |
| 70 | 3.31 | 11.6 | 0.298 | 0.1272 | 0.5 |
| 71 | 3.35 | 11.6 | 0.298 | 0.1248 | 0.5 |
| 72 | 3.39 | 11.6 | 0.271 | 0.1303 | 0.4 |
| 73 | 3.43 | 11.6 | 0.270 | 0.1389 | 0.4 |
| 74 | 3.45 | 11.6 | 0.262 | 0.1421 | 0.4 |
| 75 | 3.49 | 11.6 | 0.254 | 0.1474 | 0.3 |
| 76 | 3.52 | 11.6 | 0.238 | 0.1430 | 0.3 |
| 77 | 3.55 | 11.6 | 0.251 | 0.1457 | 0.3 |
| 78 | 3.59 | 11.6 | 0.219 | 0.1474 | 0.2 |
| 79 | 3.63 | 11.6 | 0.214 | 0.1487 | 0.2 |
| 80 | 3.66 | 11.6 | 0.247 | 0.1527 | 0.3 |
| 81 | 3.69 | 11.6 | 0.226 | 0.1545 | 0.3 |
| 82 | 3.72 | 11.6 | 0.228 | 0.1572 | 0.2 |
| 83 | 3.75 | 11.5 | 0.184 | 0.1605 | 0.2 |
| 84 | 3.77 | 11.5 | 0.213 | 0.1614 | 0.2 |
| 85 | 3.82 | 11.5 | 0.275 | 0.1668 | 0.4 |
| 86 | 3.85 | 11.5 | 0.285 | 0.1693 | 0.4 |
| 87 | 3.89 | 11.5 | 0.315 | 0.1733 | 0.4 |
| 88 | 3.92 | 11.5 | 0.359 | 0.1734 | 0.6 |
| 89 | 3.97 | 11.5 | 0.377 | 0.1789 | 0.6 |
| 90 | 4.03 | 11.5 | 0.383 | 0.1984 | 0.6 |
| 91 | 4.07 | 11.5 | 0.419 | 0.2048 | 0.6 |
| 92 | 4.13 | 11.5 | 0.490 | 0.2078 | 0.8 |
| 93 | 5.43 | 11.2 | 0.064 | 0.1631 | 0.0 |
| 94 | 5.44 | 11.2 | 0.058 | 0.1762 | 0.0 |
| 95 | 5.46 | 11.2 | 0.081 | 0.1590 | 0.0 |
| 96 | 5.49 | 11.2 | 0.065 | 0.1588 | 0.0 |
| 97 | 6.00 | 11.0 | 0.170 | 0.1743 | 0.1 |
| 98 | 6.04 | 11.0 | 0.203 | 0.1700 | 0.2 |
| 99 | 6.11 | 11.0 | 0.360 | 0.1396 | 1.0 |
| 100 | 6.26 | 11.0 | 0.459 | 0.0872 | 1.5 |
| 101 | 6.55 | 10.9 | 0.094 | 0.1914 | 0.0 |
| 102 | 6.61 | 10.8 | 0.122 | 0.1622 | 0.1 |
| 103 | 6.65 | 10.8 | 0.141 | 0.1550 | 0.2 |
| 104 | 6.75 | 10.8 | 0.272 | 0.1067 | 0.5 |
| 105 | 6.94 | 10.7 | 0.214 | 0.1223 | 0.3 |
| 106 | 7.01 | 10.7 | 0.272 | 0.1395 | 0.4 |
| 107 | 7.10 | 10.7 | 0.266 | 0.1477 | 0.3 |
| 108 | 7.16 | 10.7 | 0.317 | 0.1570 | 0.4 |

The heat capacity comes to 1.25 MJ/(m³ K), and the last column to 0.282 W/(m K). The mean mode moves at 0.33 km/s and has a width of 0.12 THz, against a mean spacing between branches of 7.24/108 = 0.067 THz. Weighted by the particle conductivity, the median speed is 1.40 km/s, the median lifetime 7.5 ps and the median mean free path 11 nm.

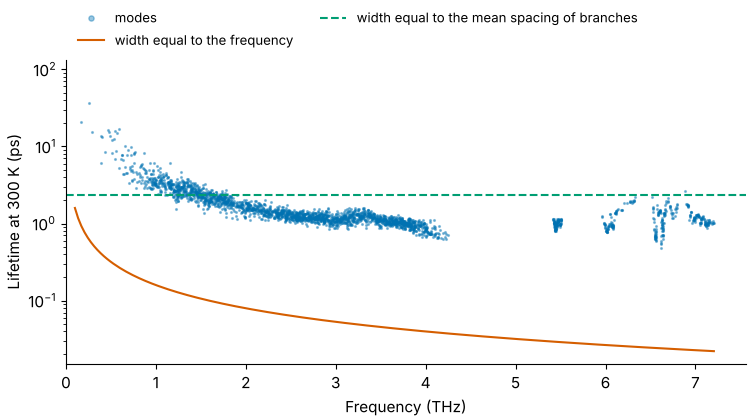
The lifetimes at 300 K of 2,500 modes of F1, picked at random from the mesh's distinct wave vectors. Modes below the dashed line overlap their neighbours, as do some above it where branches crowd. Below the solid line a mode would hardly oscillate, and none of those drawn lies there.

#### The conductivity

Conductivities are in W/(m K). x, y and z are the Cartesian axes in which the conventional cell's unit vectors are a = (1.000, 0.000, 0.000), b = (0.001, 1.000, 0.000), c = (0.432, 0.224, 0.874).

| T (K) | xx | yy | zz | yz | xz | xy | Mean as particles | Mean between branches | Mean in total | Width ÷ frequency, capped at 100%, mean by heat capacity |
| --- | --- | --- | --- | --- | --- | --- | --- | --- | --- | --- |
| 50 | 2.307 | 2.196 | 1.937 | −0.240 | 0.199 | −0.124 | 2.049 | 0.098 | 2.147 | 0.7% |
| 100 | 1.115 | 1.091 | 0.948 | −0.093 | 0.095 | −0.046 | 0.878 | 0.173 | 1.051 | 1.4% |
| 150 | 0.810 | 0.806 | 0.696 | −0.058 | 0.068 | −0.028 | 0.570 | 0.201 | 0.771 | 2.1% |
| 200 | 0.665 | 0.670 | 0.578 | −0.042 | 0.055 | −0.020 | 0.424 | 0.213 | 0.638 | 2.8% |
| 300 | 0.520 | 0.534 | 0.461 | −0.028 | 0.042 | −0.013 | 0.282 | 0.223 | 0.505 | 4.2% |
| 400 | 0.445 | 0.463 | 0.401 | −0.021 | 0.035 | −0.010 | 0.211 | 0.225 | 0.437 | 5.5% |
| 500 | 0.399 | 0.419 | 0.364 | −0.017 | 0.030 | −0.008 | 0.169 | 0.225 | 0.394 | 6.9% |
| 600 | 0.366 | 0.389 | 0.339 | −0.014 | 0.027 | −0.007 | 0.141 | 0.224 | 0.365 | 8.3% |
| 750 | 0.333 | 0.356 | 0.312 | −0.011 | 0.023 | −0.006 | 0.113 | 0.221 | 0.334 | 10.3% |
| 900 | 0.309 | 0.333 | 0.294 | −0.010 | 0.020 | −0.005 | 0.094 | 0.218 | 0.312 | 12.4% |

At 300 K the principal values are 0.435, 0.515 and 0.564, and the terms between branches give 44% of the mean. From 300 to 600 K the mean goes as T to the power −0.47, where particles with a classical heat capacity would give −1. The value at 50 K hangs on few modes, and is the least sure.

With the heat capacity C, the mean conductivity gives the diffusivity κ/C, which sets how fast a change of temperature spreads, and the effusivity √(κC), which sets how much heat a surface takes up.

| T (K) | κ (W/(m K)) | C (MJ/(m³ K)) | Diffusivity (mm²/s) | Effusivity (W √s/(m² K)) |
| --- | --- | --- | --- | --- |
| 100 | 1.05 | 1.06 | 0.995 | 1050 |
| 300 | 0.505 | 1.25 | 0.403 | 800 |
| 600 | 0.365 | 1.28 | 0.286 | 680 |

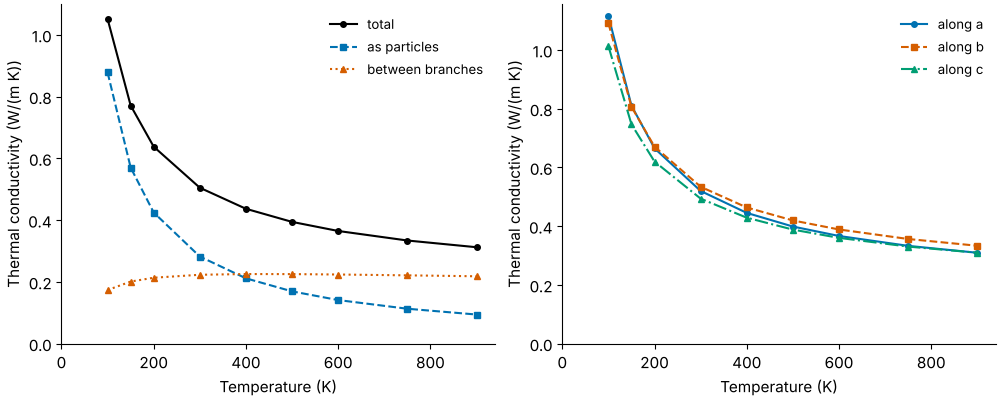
The lattice's thermal conductivity of F1, from the first run (on a mesh, with Lorentzian lines), as the mean over directions with its two parts (left), and in total along the conventional cell's axes (right).

#### Which phonons carry it

| Frequency (THz) | Particle conductivity at 300 K (mW/(m K)) |
| --- | --- |
| 0.00 to 0.36 | 36.9 |
| 0.36 to 0.72 | 113.4 |
| 0.72 to 1.09 | 59.6 |
| 1.09 to 1.45 | 18.3 |
| 1.45 to 1.81 | 11.6 |
| 1.81 to 2.17 | 9.7 |
| 2.17 to 2.53 | 6.8 |
| 2.53 to 2.89 | 6.2 |
| 2.89 to 3.26 | 4.7 |
| 3.26 to 3.62 | 3.8 |
| 3.62 to 3.98 | 3.4 |
| 3.98 to 4.34 | 2.2 |
| 4.34 to 4.70 | 0.0 |
| 4.70 to 5.06 | 0.0 |
| 5.06 to 5.43 | 0.0 |
| 5.43 to 5.79 | 0.1 |
| 5.79 to 6.15 | 1.2 |
| 6.15 to 6.51 | 1.7 |
| 6.51 to 6.87 | 0.8 |
| 6.87 to 7.24 | 1.4 |

| Mean free path up to (nm) | Share of the particle conductivity |
| --- | --- |
| 0.24 | 0.8% |
| 0.48 | 6.2% |
| 0.96 | 16.3% |
| 1.9 | 25.2% |
| 3.9 | 32.1% |
| 7.7 | 43.7% |
| 15 | 59.4% |
| 31 | 77.0% |
| 62 | 95.8% |

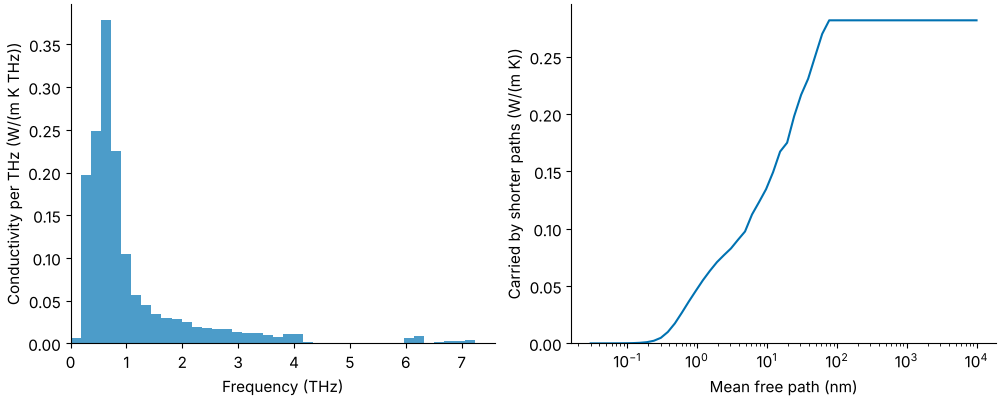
Which phonons of F1 carry the particle part of the conductivity at 300 K, by frequency (left) and accumulated over mean free path (right). Half of it comes from under 0.7 THz, and half from paths shorter than 11 nm.

Walls a distance L apart add a rate of about v/L to each mode. This is the mean conductivity with them, taking the terms between branches as unchanged, beside that of an isotopically pure crystal.

| T (K) | Large crystal | L = 10 nm | L = 30 nm | L = 100 nm | L = 1,000 nm | No isotopes |
| --- | --- | --- | --- | --- | --- | --- |
| 100 | 1.05 | 0.459 | 0.608 | 0.786 | 1.00 | 1.06 |
| 300 | 0.505 | 0.372 | 0.422 | 0.467 | 0.500 | 0.507 |
| 600 | 0.365 | 0.315 | 0.338 | 0.354 | 0.363 | 0.365 |

#### Convergence

At 300 K, as means over directions in W/(m K):

| Run | Wave vectors | Range of the constants (Å) | As particles | Between branches | Total |
| --- | --- | --- | --- | --- | --- |
| Main | 150 | 7.00 | 0.282 | 0.223 | 0.505 |
| Coarser mesh | 64 | 7.00 | 0.245 | 0.229 | 0.474 |
| Coarser mesh and shorter range | 64 | 5.74 | 0.241 | 0.229 | 0.470 |

The bar below also uses the test against r²SCAN+rVV10 that was made for the thermal expansion, in which the potential's harmonic forces were 1.01 times DFT's, and its anharmonic ones 1.03 times.

The runs' differences give an error bar on the mean at 300 K. Where the finer mesh gives more, what a mesh misses is taken to go as its spacing. The particle part goes as the harmonic constants to the power 3.5, over the square of the cubic ones, and the coherence roughly as the root of the harmonic ones. Scaling each set to match DFT's forces gives the last two rows.

| Source | Arithmetic | Change (W/(m K)) |
| --- | --- | --- |
| Mesh, carried on to an endless one | (0.505 − 0.474)/(∛(150/64) − 1) | 0.094 |
| Range of the constants | 0.470 − 0.474 | −0.004 |
| The potential against DFT, in the particle part | 0.282 × (1.03²/1.01^3.5 − 1) | 0.007 |
| The potential against DFT, in the coherence | 0.223 × (1/√1.01 − 1) | −0.001 |

The root of the sum of their squares is 0.094 W/(m K).

A finite mesh misses the longest sound waves, and relaxation times treat collisions that keep the crystal momentum as if they resisted the flow. Both tend to make the value too low, and leaving out four-phonon scattering and defects makes it too high.

### The polymorph's values

At 300 K the mean is 0.50 ± 0.09 W/(m K). That bar is the mean's alone, and covers the mesh and the range of the third-order constants, and the potential's difference from DFT. It doesn't cover the harmonic supercell's size, four-phonon scattering, the shift of frequencies with temperature or defects, which may matter more.

At 300 K F1 conducts 0.520, 0.534 and 0.494 W/(m K) along its conventional axes a, b and c. Half of its particle part comes from mean free paths under 11 nm, and grains of 30 nm would bring the mean down to 0.422 W/(m K).

The potential has no spins, so magnetic order, its heat capacity and its coupling to the lattice are left out. In F1 46% of the rms force at 600 K isn't harmonic, so its values at that temperature and above are rough. No separate long-range electric term is added to the phonons, so the splitting of longitudinal from transverse optical modes is missing at Γ and rough near it. The values are for a perfect crystal, and assume that the phase survives at each temperature.



Further known sources of error: the mesh of k-points or wave vectors.

## Inelastic neutron scattering of polymorph F1

The phonons here are calculated in the learned interatomic potential that was used for the structure search.

A neutron that creates a phonon loses that phonon's energy, so the scattering at each momentum transfer Q maps the spectrum. For one mode of angular frequency ω and eigenvector e, the strength is |Σ b·exp(−Q·U·Q/2)·(Q·e)/√m|²·(n + 1)·ħ/(2ω). Σ runs over the primitive cell's N atoms, b is the natural element's coherent scattering length in pymatgen's table, U the atom's mean square displacement, m its mass and n the mode's occupation. The dynamical matrix is taken at Q with the atoms' positions in its phases, so e already holds the phase factor through which the atoms interfere. S(Q, E) is the sum of the strengths in an energy bin, averaged over the directions of Q, and divided by N and by the bin's width. Modes under 0.1 THz are left out.

Polymorph F1's values are those of ordering S2 (P-1, 36 atoms) alone. It stands for 98% of the weight at 300 K, which is its own and that of any other orderings that weren't calculated and are assigned to it. It is periodic, so disorder among the sites isn't included.

### Polymorph F1

The phonons are the learned potential's, from a supercell of 216 atoms. In each of 40 shells of Q, 0.25 1/Å thick, 100 vectors were drawn at random. The table gives S(Q, E) in thousandths of fm² per meV and atom, averaged over ranges of Q in 1/Å. Empty rows are skipped. Below the optical modes the scattering comes from few of the vectors, and is the least sure. Warming fills the low modes, but its thermal factor also weakens every one-phonon line, so the warm spectrum can lie under the cold one at high energies.

| Energy (meV) | 20 K, Q 0 to 2 | 20 K, Q 2 to 4 | 20 K, Q 4 to 6 | 20 K, Q 6 to 8 | 20 K, Q 8 to 10 | 300 K, Q 2 to 10 |
| --- | --- | --- | --- | --- | --- | --- |
| 0.0 to 0.8 | 0.2 | 0.9 | 27.1 | 42.9 | 20.5 | 155.1 |
| 0.8 to 1.6 | 2.4 | 38.9 | 76.8 | 123.1 | 153.2 | 474.0 |
| 1.6 to 2.3 | 3.8 | 24.7 | 89.7 | 199.5 | 219.2 | 487.7 |
| 2.3 to 3.1 | 3.1 | 62.7 | 109.9 | 263.2 | 353.1 | 605.1 |
| 3.1 to 3.9 | 8.0 | 83.5 | 169.3 | 346.2 | 539.2 | 706.0 |
| 3.9 to 4.7 | 11.4 | 115.4 | 270.6 | 466.4 | 684.4 | 834.4 |
| 4.7 to 5.5 | 14.0 | 135.7 | 305.2 | 577.3 | 851.2 | 895.7 |
| 5.5 to 6.2 | 9.1 | 111.3 | 261.5 | 469.1 | 700.5 | 693.2 |
| 6.2 to 7.0 | 10.3 | 99.9 | 251.4 | 442.8 | 707.4 | 593.4 |
| 7.0 to 7.8 | 8.0 | 76.6 | 176.6 | 334.5 | 506.9 | 402.4 |
| 7.8 to 8.6 | 6.4 | 63.5 | 154.3 | 284.9 | 393.7 | 312.5 |
| 8.6 to 9.3 | 7.3 | 62.2 | 154.0 | 273.6 | 421.5 | 290.0 |
| 9.3 to 10.1 | 8.0 | 61.1 | 160.8 | 273.1 | 423.0 | 279.3 |
| 10.1 to 10.9 | 8.5 | 65.9 | 161.2 | 294.6 | 424.0 | 277.3 |
| 10.9 to 11.7 | 8.4 | 63.7 | 152.3 | 282.1 | 444.3 | 258.6 |
| 11.7 to 12.5 | 7.4 | 50.6 | 134.1 | 236.7 | 374.4 | 207.1 |
| 12.5 to 13.2 | 6.6 | 42.9 | 115.8 | 212.9 | 302.0 | 171.4 |
| 13.2 to 14.0 | 6.4 | 38.2 | 109.7 | 182.2 | 280.7 | 150.0 |
| 14.0 to 14.8 | 7.5 | 44.4 | 115.2 | 207.0 | 311.8 | 162.0 |
| 14.8 to 15.6 | 8.0 | 46.1 | 127.1 | 226.0 | 344.9 | 170.1 |
| 15.6 to 16.4 | 5.7 | 33.6 | 92.7 | 156.9 | 243.0 | 120.8 |
| 16.4 to 17.1 | 4.2 | 21.9 | 55.8 | 111.8 | 163.1 | 77.1 |
| 17.1 to 17.9 | 0.5 | 3.0 | 8.8 | 16.9 | 26.9 | 11.6 |
| 21.8 to 22.6 | 2.2 | 13.4 | 40.1 | 66.4 | 102.4 | 36.8 |
| 22.6 to 23.4 | 1.3 | 7.6 | 23.9 | 43.3 | 61.7 | 22.2 |
| 24.1 to 24.9 | 1.1 | 4.3 | 14.9 | 25.4 | 33.2 | 11.7 |
| 24.9 to 25.7 | 2.4 | 9.1 | 26.9 | 49.9 | 74.2 | 22.8 |
| 25.7 to 26.5 | 1.0 | 2.6 | 7.7 | 14.5 | 23.8 | 6.6 |
| 26.5 to 27.3 | 1.2 | 4.3 | 14.2 | 27.2 | 39.2 | 12.8 |
| 27.3 to 28.0 | 2.4 | 9.7 | 29.3 | 54.1 | 79.1 | 25.7 |
| 28.0 to 28.8 | 1.2 | 3.9 | 11.7 | 24.2 | 33.3 | 10.4 |
| 28.8 to 29.6 | 2.4 | 8.6 | 27.1 | 50.6 | 75.6 | 22.4 |
| 29.6 to 30.4 | 0.5 | 2.1 | 6.0 | 13.1 | 15.9 | 5.2 |

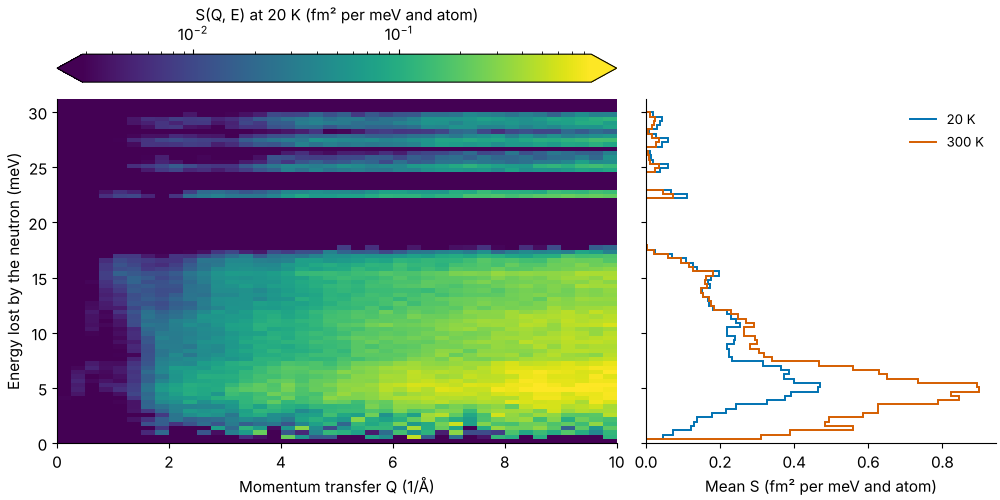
The coherent one-phonon scattering by a powder of F1 at 20 K (left, on a logarithmic scale), and its mean over Q from 2 to 10 1/Å at two temperatures (right). The speckle comes from sampling 100 vectors in each shell of Q.

These are the peaks of the mean spectrum at 20 K. A peak is a bin, 0.39 meV wide, that stands over three combined standard errors above the dip between it and any higher one. The search starts after the first bin that lies wholly above 0.1 THz, and at most the ten highest are listed.

| Energy (meV) | THz | S (fm² per meV and atom) | Standard error of S over ten batches of directions |
| --- | --- | --- | --- |
| 5.3 | 1.27 | 0.4708 | ±0.0102 |
| 9.5 | 2.31 | 0.2399 | ±0.0055 |
| 10.7 | 2.59 | 0.2540 | ±0.0040 |
| 15.4 | 3.72 | 0.1975 | ±0.0035 |
| 22.4 | 5.41 | 0.1112 | ±0.0030 |
| 25.1 | 6.07 | 0.0600 | ±0.0022 |
| 27.4 | 6.64 | 0.0600 | ±0.0017 |
| 29.4 | 7.11 | 0.0423 | ±0.0011 |

### Limits

As a test, six supercells were drawn from the harmonic phonons' own distribution of displacements, with zero-point motion. This is the rms force that the harmonic constants miss in them, as a share of the whole, at the first of 100, 300 and 600 K where it passes 40%. A large share need not shift an element's mean frequency much.

| T (K) | All atoms of F1 | Zn | Br | Ba | Eu |
| --- | --- | --- | --- | --- | --- |
| 600 | 46% | 40% | 45% | 40% | 63% |

The bars cover the sampling alone. Incoherent scattering, absorption, scattering by several phonons and the modes' widths are left out, as is which Q and E an instrument can reach. In F1 46% of the rms force at 600 K isn't harmonic, so its values at that temperature and above are rough. No separate long-range electric term is added to the phonons, so the splitting of longitudinal from transverse optical modes is missing at Γ and rough near it. Neutrons are strongly absorbed by natural Eu, and that absorption is left out. The potential has no spins, and magnetic scattering is left out. The scattering length of Eu is complex and depends on energy, and one real number is used for it.

## Powder patterns and thermal motion of polymorph F1

DFT here is VASP in r²SCAN+rVV10.

The phonons here are calculated in the learned interatomic potential that was used for the structure search.

A powder pattern is how a laboratory would recognise the phase. The lines' places follow from the cell by Bragg's law, λ = 2d sin θ, and their strengths from the structure factor F = Σ f·exp(−2π² g·U·g)·exp(2πi g·r), summed over the atoms. Here g is the reciprocal vector of length 1/d, r an atom's place, U its tensor of mean square displacements, and f its scattering strength. For X-rays f starts at the atomic number and falls with sin θ/λ, and for neutrons it's a fixed length, which doesn't grow with the atomic number. Both come from standard tables for neutral, natural atoms. The wavelength is set to λ = 1.5406 Å (copper Kα₁) throughout.

Polymorph F1's values are those of ordering S2 (P-1, 36 atoms) alone. It stands for 98% of the weight at 300 K, which is its own and that of any other orderings that weren't calculated and are assigned to it. It is periodic, so disorder among the sites isn't included.

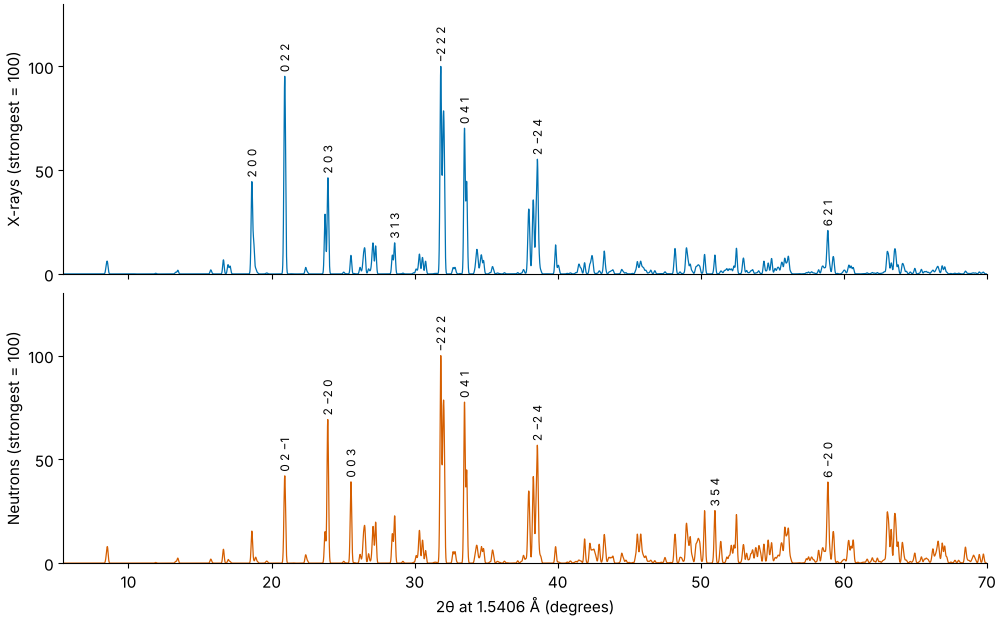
The calculated powder pattern of F1, for X-rays (top) and neutrons (bottom). Lines are given a full width of 0.12°, and some strong peaks are labelled, in the conventional cell of F1, by the reflection that adds the most at their top.

### Polymorph F1

DFT's static cell, in P-1, has a = 10.535, b = 10.633 and c = 11.915 Å, with α = 77.0°, β = 64.4° and γ = 89.9°. The thermal strain comes from the learned potential's phonons in twelve strained cells. To first order it is the elastic compliance times Σ E·γ/V, where E is a mode's energy with its zero-point part, γ its Grüneisen tensor and V the volume. At 300 K that gives 1.07%, 0.58% and 0.69% along a, b and c. The cell then has a = 10.648, b = 10.695 and c = 11.997 Å, with α = 77.0°, β = 64.1° and γ = 89.9°, which is 2.0% larger in volume. The fractional coordinates are left as DFT's.

#### Thermal motion

An atom of mass m has U = Σ E·e·e*/(m·ω²), averaged over the mesh's wave vectors and summed over the branches, where E is a mode's energy with its zero-point part and e the atom's part of its eigenvector. These come from the learned potential's harmonic phonons, on a mesh of 8×8×8. A finite mesh misses a little of the longest waves' motion. At 300 K the distinct sites have the following, in Å², with B = 8π²U for the mean.

| Element and Wyckoff letter | x | y | z | Least U | Middle | Greatest | Mean U | B |
| --- | --- | --- | --- | --- | --- | --- | --- | --- |
| Zn i | 0.0693 | 0.2710 | 0.9370 | 0.0168 | 0.0209 | 0.0287 | 0.0221 | 1.75 |
| Zn i | 0.4294 | 0.2416 | 0.0639 | 0.0170 | 0.0209 | 0.0284 | 0.0221 | 1.74 |
| Br i | 0.4579 | 0.6972 | 0.1674 | 0.0149 | 0.0168 | 0.0400 | 0.0239 | 1.88 |
| Br i | 0.0436 | 0.7812 | 0.8325 | 0.0144 | 0.0174 | 0.0403 | 0.0240 | 1.90 |
| Br i | 0.1198 | 0.8620 | 0.5017 | 0.0160 | 0.0181 | 0.0209 | 0.0184 | 1.45 |
| Br i | 0.3821 | 0.6257 | 0.5048 | 0.0166 | 0.0184 | 0.0222 | 0.0190 | 1.50 |
| Br i | 0.7135 | 0.5993 | 0.8456 | 0.0172 | 0.0235 | 0.0439 | 0.0282 | 2.22 |
| Br i | 0.8090 | 0.9113 | 0.1288 | 0.0175 | 0.0197 | 0.0359 | 0.0244 | 1.92 |
| Br i | 0.3666 | 0.1256 | 0.5003 | 0.0175 | 0.0182 | 0.0204 | 0.0187 | 1.48 |
| Br i | 0.1340 | 0.3916 | 0.4928 | 0.0169 | 0.0187 | 0.0228 | 0.0195 | 1.54 |
| Br i | 0.5978 | 0.2270 | 0.1539 | 0.0186 | 0.0207 | 0.0233 | 0.0209 | 1.65 |
| Br i | 0.9019 | 0.3012 | 0.8455 | 0.0187 | 0.0202 | 0.0235 | 0.0208 | 1.64 |
| Br i | 0.3096 | 0.0251 | 0.1319 | 0.0178 | 0.0199 | 0.0372 | 0.0249 | 1.97 |
| Br i | 0.2098 | 0.4769 | 0.8472 | 0.0176 | 0.0233 | 0.0426 | 0.0278 | 2.20 |
| Ba i | 0.9683 | 0.9201 | 0.3142 | 0.0154 | 0.0178 | 0.0204 | 0.0179 | 1.41 |
| Ba i | 0.4681 | 0.9204 | 0.3162 | 0.0157 | 0.0165 | 0.0201 | 0.0174 | 1.38 |
| Eu i | 0.5443 | 0.5803 | 0.6743 | 0.0171 | 0.0178 | 0.0201 | 0.0183 | 1.45 |
| Eu i | 0.0468 | 0.5789 | 0.6734 | 0.0153 | 0.0190 | 0.0207 | 0.0183 | 1.45 |

| T (K) | Mean U of Zn | Mean U of Br | Mean U of Ba | Mean U of Eu |
| --- | --- | --- | --- | --- |
| 0 | 0.0027 | 0.0028 | 0.0019 | 0.0019 |
| 100 | 0.0079 | 0.0079 | 0.0061 | 0.0063 |
| 200 | 0.0149 | 0.0152 | 0.0119 | 0.0123 |
| 300 | 0.0221 | 0.0225 | 0.0177 | 0.0183 |
| 400 | 0.0294 | 0.0300 | 0.0235 | 0.0244 |
| 600 | 0.0439 | 0.0448 | 0.0352 | 0.0365 |
| 900 | 0.0658 | 0.0672 | 0.0527 | 0.0547 |

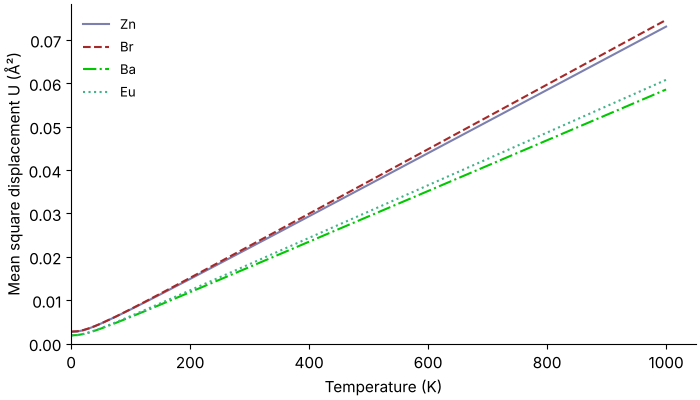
The harmonic mean square displacement along one direction in F1, averaged over directions and over each element's atoms. What remains at 0 K is zero-point motion.

#### The strongest X-ray line, worked through

For 0 4 1, d = 2.6737 Å, so 2θ = 33.49° and sin θ/λ = 0.1870 per Å. Each element's sum is over its atoms in the calculated cell of 36, and holds their phases and thermal factors.

| Element | f (electrons) | Sum, real part | Imaginary part |
| --- | --- | --- | --- |
| Zn | 24.74 | 3.726 | 0.000 |
| Br | 28.33 | 15.212 | 0.000 |
| Ba | 45.44 | 3.816 | 0.000 |
| Eu | 52.73 | 3.818 | 0.000 |

Adding f times each sum gives |F| = 897.9 electrons. The line's strength is |F|² times the number of equivalent reflections, 2, times the Lorentz and polarisation factor (1 + cos²2θ)/(sin²θ·cos θ) = 21.3. Neutrons have the same form without the factor 1 + cos²2θ.

#### Lines

From 2θ = 3.1° to 70°, 331 distinct reflections reach 1% of the strongest for X-rays or for neutrons. These are the 150 strongest. Reflections that overlap are listed apart.

| h k l | d (Å) | 2θ (°) | Equivalents | X-ray F (electrons) | X-ray strength (strongest = 100) | Neutron F (fm) | Neutron strength (strongest = 100) |
| --- | --- | --- | --- | --- | --- | --- | --- |
| 0 0 1 | 10.4499 | 8.45 | 2 | 48.7 | 5.0 | 8.0 | 3.2 |
| 0 1 0 | 10.3551 | 8.53 | 2 | 57.1 | 6.8 | 13.8 | 9.3 |
| 2 0 1 | 5.3238 | 16.64 | 2 | 135.7 | 9.9 | 26.0 | 8.8 |
| 0 0 2 | 5.2249 | 16.96 | 2 | 102.6 | 5.4 | 4.7 | 0.3 |
| 2 0 0 | 4.7600 | 18.63 | 2 | 386.2 | 63.7 | 43.9 | 20.1 |
| 2 0 2 | 4.7276 | 18.75 | 2 | 221.9 | 20.7 | 8.8 | 0.8 |
| 0 2 2 | 4.2468 | 20.90 | 2 | 480.2 | 77.6 | 60.7 | 30.8 |
| 0 2 −1 | 4.2370 | 20.95 | 2 | 482.1 | 77.8 | 61.2 | 31.1 |
| −1 1 2 | 3.9681 | 22.39 | 2 | 123.5 | 4.4 | 26.6 | 5.2 |
| 2 0 −1 | 3.7449 | 23.74 | 2 | 400.4 | 41.4 | 54.8 | 19.6 |
| 2 2 1 | 3.7179 | 23.92 | 2 | 142.3 | 5.1 | 67.2 | 29.1 |
| 2 −2 0 | 3.7155 | 23.93 | 2 | 150.0 | 5.7 | 69.1 | 30.7 |
| 2 0 3 | 3.7134 | 23.94 | 2 | 463.3 | 54.4 | 69.7 | 31.2 |
| 0 0 3 | 3.4833 | 25.55 | 2 | 242.5 | 13.0 | 95.4 | 51.6 |
| 1 1 −2 | 3.4002 | 26.19 | 2 | 147.4 | 4.6 | 31.9 | 5.5 |
| 1 3 1 | 3.3709 | 26.42 | 2 | 192.7 | 7.7 | 43.7 | 10.2 |
| 1 −3 0 | 3.3669 | 26.45 | 2 | 146.3 | 4.4 | 33.6 | 6.0 |
| 3 −1 1 | 3.3588 | 26.52 | 2 | 146.8 | 4.4 | 32.9 | 5.7 |
| 3 1 2 | 3.3570 | 26.53 | 2 | 231.9 | 11.0 | 51.7 | 14.1 |
| 0 2 3 | 3.2971 | 27.02 | 2 | 176.8 | 6.1 | 26.9 | 3.7 |
| 0 2 −2 | 3.2894 | 27.09 | 2 | 167.0 | 5.5 | 25.1 | 3.2 |
| −1 3 1 | 3.2877 | 27.10 | 2 | 249.8 | 12.2 | 56.6 | 16.2 |
| 3 −1 2 | 3.2665 | 27.28 | 2 | 318.6 | 19.6 | 71.9 | 25.9 |
| 1 3 0 | 3.1354 | 28.44 | 2 | 254.2 | 11.4 | 58.7 | 15.9 |
| 3 1 3 | 3.1176 | 28.61 | 2 | 352.3 | 21.6 | 80.5 | 29.7 |
| 3 1 0 | 2.9439 | 30.34 | 2 | 220.8 | 7.5 | 52.0 | 11.0 |
| 1 3 3 | 2.9421 | 30.36 | 2 | 184.0 | 5.2 | 44.0 | 7.9 |
| 2 0 −2 | 2.9262 | 30.53 | 2 | 183.8 | 5.1 | 34.4 | 4.8 |
| 3 −1 3 | 2.9222 | 30.57 | 2 | 222.6 | 7.5 | 51.9 | 10.9 |
| 2 0 4 | 2.9036 | 30.77 | 2 | 244.3 | 8.9 | 44.6 | 7.9 |
| −2 2 2 | 2.8104 | 31.81 | 2 | 740.7 | 76.0 | 135.6 | 68.8 |
| 2 2 −1 | 2.8077 | 31.85 | 2 | 742.1 | 76.2 | 135.6 | 68.7 |
| 2 2 4 | 2.7957 | 31.99 | 2 | 742.3 | 75.5 | 135.4 | 68.0 |
| 2 −2 3 | 2.7891 | 32.06 | 2 | 751.7 | 77.0 | 137.6 | 69.9 |
| −3 1 1 | 2.7376 | 32.69 | 2 | 172.6 | 3.9 | 42.6 | 6.5 |
| 1 −3 2 | 2.7261 | 32.83 | 2 | 183.7 | 4.4 | 44.4 | 7.0 |
| 0 4 1 | 2.6737 | 33.49 | 2 | 897.9 | 100.0 | 171.4 | 100.0 |
| 4 0 2 | 2.6619 | 33.64 | 2 | 719.1 | 63.5 | 130.7 | 57.7 |
| 0 2 4 | 2.6095 | 34.34 | 2 | 277.0 | 9.0 | 36.7 | 4.4 |
| 0 2 −3 | 2.6042 | 34.41 | 2 | 278.2 | 9.0 | 36.7 | 4.3 |
| 4 0 1 | 2.5848 | 34.68 | 2 | 305.1 | 10.7 | 52.6 | 8.8 |
| 4 0 3 | 2.5744 | 34.82 | 2 | 276.4 | 8.7 | 51.0 | 8.2 |
| −1 3 3 | 2.5314 | 35.43 | 2 | 179.1 | 3.5 | 41.6 | 5.3 |
| 4 2 2 | 2.3706 | 37.92 | 2 | 335.4 | 10.6 | 63.2 | 10.8 |
| 4 −2 1 | 2.3688 | 37.95 | 2 | 330.7 | 10.3 | 62.5 | 10.6 |
| 4 2 3 | 2.3671 | 37.98 | 2 | 436.5 | 17.9 | 82.7 | 18.5 |
| 4 −2 2 | 2.3642 | 38.03 | 2 | 442.8 | 18.4 | 84.0 | 19.0 |
| 2 0 −3 | 2.3532 | 38.22 | 2 | 297.0 | 8.2 | 34.2 | 3.1 |
| −2 2 3 | 2.3495 | 38.28 | 2 | 553.2 | 28.3 | 107.7 | 30.9 |
| 2 2 −2 | 2.3467 | 38.32 | 2 | 534.7 | 26.4 | 103.3 | 28.4 |
| 2 0 5 | 2.3375 | 38.48 | 2 | 289.4 | 7.7 | 31.0 | 2.5 |
| 2 2 5 | 2.3370 | 38.49 | 2 | 504.7 | 23.3 | 97.4 | 25.0 |
| 2 −2 4 | 2.3320 | 38.58 | 2 | 495.9 | 22.4 | 95.5 | 24.0 |
| 2 4 1 | 2.3312 | 38.59 | 2 | 472.6 | 20.3 | 79.7 | 16.7 |
| −2 4 1 | 2.3311 | 38.59 | 2 | 462.2 | 19.4 | 77.8 | 15.9 |
| 1 3 −2 | 2.3307 | 38.60 | 2 | 230.5 | 4.8 | 57.0 | 8.5 |
| 2 4 3 | 2.3295 | 38.62 | 2 | 319.2 | 9.2 | 41.7 | 4.6 |
| 2 −4 1 | 2.3251 | 38.70 | 2 | 319.9 | 9.2 | 41.6 | 4.5 |
| 4 2 1 | 2.2602 | 39.85 | 2 | 345.8 | 10.1 | 45.5 | 5.1 |
| 4 −2 0 | 2.2597 | 39.86 | 2 | 349.1 | 10.3 | 46.5 | 5.3 |
| −1 3 4 | 2.1552 | 41.88 | 2 | 316.2 | 7.6 | 81.0 | 14.9 |
| 3 −1 5 | 2.1377 | 42.24 | 2 | 261.0 | 5.1 | 66.6 | 9.9 |
| 0 2 5 | 2.1319 | 42.36 | 2 | 335.7 | 8.3 | 48.0 | 5.1 |
| 0 2 −4 | 2.1282 | 42.44 | 2 | 340.3 | 8.5 | 49.2 | 5.4 |
| 0 4 4 | 2.1234 | 42.54 | 2 | 23.7 | 0.0 | 47.5 | 5.0 |
| 4 0 5 | 2.1065 | 42.90 | 2 | 105.7 | 0.8 | 66.9 | 9.7 |
| 0 0 5 | 2.0900 | 43.25 | 2 | 463.2 | 15.1 | 87.1 | 16.3 |
| −1 5 2 | 2.0355 | 44.47 | 2 | 193.9 | 2.5 | 49.2 | 4.9 |
| 1 3 −3 | 1.9891 | 45.57 | 2 | 358.5 | 8.1 | 93.8 | 17.2 |
| 3 1 6 | 1.9794 | 45.80 | 2 | 320.6 | 6.4 | 85.1 | 14.1 |
| 4 4 3 | 1.8876 | 48.17 | 2 | 431.0 | 10.3 | 75.5 | 10.1 |
| 4 −4 1 | 1.8852 | 48.23 | 2 | 456.6 | 11.5 | 82.8 | 12.2 |
| 4 4 2 | 1.8589 | 48.96 | 2 | 333.3 | 5.9 | 70.2 | 8.5 |
| 4 −4 0 | 1.8578 | 48.99 | 2 | 338.8 | 6.1 | 71.1 | 8.7 |
| 4 4 4 | 1.8562 | 49.04 | 2 | 354.8 | 6.7 | 80.6 | 11.2 |
| 4 −4 2 | 1.8528 | 49.13 | 2 | 334.5 | 5.9 | 76.1 | 10.0 |
| 3 1 −3 | 1.8483 | 49.26 | 2 | 257.2 | 3.5 | 70.6 | 8.5 |
| −1 3 5 | 1.8479 | 49.27 | 2 | 246.4 | 3.2 | 67.4 | 7.8 |
| 3 −1 6 | 1.8344 | 49.66 | 2 | 257.9 | 3.4 | 69.4 | 8.1 |
| 3 5 3 | 1.8311 | 49.76 | 2 | 212.6 | 2.3 | 58.1 | 5.7 |
| 5 3 3 | 1.8279 | 49.85 | 2 | 290.4 | 4.3 | 79.0 | 10.5 |
| 5 −3 2 | 1.8248 | 49.94 | 2 | 287.1 | 4.2 | 78.6 | 10.3 |
| 3 −5 1 | 1.8139 | 50.26 | 2 | 333.7 | 5.6 | 90.8 | 13.7 |
| 5 −3 1 | 1.8136 | 50.27 | 2 | 350.0 | 6.1 | 94.5 | 14.8 |
| 5 3 4 | 1.8122 | 50.31 | 2 | 231.6 | 2.7 | 63.1 | 6.6 |
| 3 5 4 | 1.7896 | 50.99 | 2 | 381.0 | 7.0 | 104.4 | 17.6 |
| 5 3 2 | 1.7892 | 51.00 | 2 | 338.9 | 5.6 | 93.0 | 14.0 |
| 0 6 2 | 1.7764 | 51.40 | 2 | 132.7 | 0.8 | 57.6 | 5.3 |
| 0 6 1 | 1.7757 | 51.42 | 2 | 128.2 | 0.8 | 57.6 | 5.3 |
| 3 5 1 | 1.7535 | 52.12 | 2 | 247.6 | 2.8 | 70.1 | 7.7 |
| 3 −5 2 | 1.7474 | 52.31 | 2 | 249.5 | 2.8 | 69.4 | 7.5 |
| 0 0 6 | 1.7416 | 52.50 | 2 | 625.9 | 17.8 | 140.3 | 30.4 |
| 0 6 3 | 1.7278 | 52.95 | 2 | 383.8 | 6.6 | 66.0 | 6.6 |
| 0 6 0 | 1.7258 | 53.02 | 2 | 394.7 | 6.9 | 69.1 | 7.3 |
| −3 1 4 | 1.7201 | 53.21 | 2 | 233.5 | 2.4 | 64.2 | 6.2 |
| −3 5 2 | 1.7071 | 53.65 | 2 | 212.5 | 2.0 | 61.8 | 5.7 |
| −2 2 5 | 1.7020 | 53.82 | 2 | 92.2 | 0.4 | 64.1 | 6.1 |
| 2 2 −4 | 1.7001 | 53.88 | 2 | 82.7 | 0.3 | 61.8 | 5.6 |
| 5 −3 4 | 1.6954 | 54.04 | 2 | 215.8 | 2.0 | 61.7 | 5.6 |
| 2 2 7 | 1.6942 | 54.09 | 2 | 79.3 | 0.3 | 62.7 | 5.8 |
| 2 −2 6 | 1.6915 | 54.18 | 2 | 85.7 | 0.3 | 64.7 | 6.1 |
| 6 0 1 | 1.6847 | 54.42 | 2 | 399.4 | 6.7 | 80.2 | 9.4 |
| 6 0 5 | 1.6760 | 54.72 | 2 | 424.2 | 7.4 | 92.8 | 12.4 |
| −4 2 3 | 1.6699 | 54.94 | 2 | 367.5 | 5.5 | 66.5 | 6.3 |
| 4 2 −2 | 1.6689 | 54.97 | 2 | 371.5 | 5.6 | 67.5 | 6.5 |
| 4 0 −3 | 1.6506 | 55.64 | 2 | 352.0 | 4.9 | 72.6 | 7.4 |
| 0 4 6 | 1.6485 | 55.71 | 2 | 374.6 | 5.6 | 75.5 | 8.0 |
| 0 4 −4 | 1.6447 | 55.86 | 2 | 380.1 | 5.7 | 76.4 | 8.1 |
| 5 3 6 | 1.6443 | 55.87 | 2 | 226.9 | 2.0 | 65.0 | 5.9 |
| 2 6 4 | 1.6430 | 55.92 | 2 | 258.7 | 2.6 | 67.6 | 6.4 |
| 0 6 4 | 1.6410 | 55.99 | 2 | 260.8 | 2.7 | 61.6 | 5.3 |
| 2 −6 1 | 1.6401 | 56.02 | 2 | 264.5 | 2.7 | 67.9 | 6.4 |
| 4 0 7 | 1.6372 | 56.14 | 2 | 502.3 | 9.8 | 109.6 | 16.6 |
| 5 −3 5 | 1.5828 | 58.24 | 2 | 258.2 | 2.4 | 75.0 | 7.3 |
| −2 4 5 | 1.5774 | 58.46 | 2 | 302.7 | 3.3 | 63.0 | 5.2 |
| 2 4 −3 | 1.5747 | 58.57 | 2 | 292.1 | 3.0 | 60.3 | 4.7 |
| 2 4 7 | 1.5722 | 58.68 | 2 | 296.7 | 3.1 | 63.7 | 5.2 |
| −2 6 3 | 1.5692 | 58.80 | 2 | 383.9 | 5.2 | 75.4 | 7.3 |
| 2 −4 5 | 1.5681 | 58.84 | 2 | 288.9 | 2.9 | 62.1 | 5.0 |
| 2 6 0 | 1.5677 | 58.86 | 2 | 384.2 | 5.2 | 74.6 | 7.2 |
| 2 6 5 | 1.5673 | 58.88 | 2 | 367.4 | 4.7 | 69.5 | 6.2 |
| 6 2 1 | 1.5667 | 58.90 | 2 | 520.6 | 9.5 | 116.6 | 17.5 |
| 6 −2 0 | 1.5665 | 58.91 | 2 | 530.0 | 9.8 | 119.8 | 18.4 |
| 2 −6 2 | 1.5638 | 59.02 | 2 | 376.6 | 4.9 | 71.9 | 6.6 |
| 6 2 6 | 1.5588 | 59.23 | 2 | 475.6 | 7.8 | 99.5 | 12.6 |
| 6 −2 5 | 1.5570 | 59.30 | 2 | 490.1 | 8.3 | 103.9 | 13.7 |
| 0 6 5 | 1.5321 | 60.37 | 2 | 387.8 | 5.0 | 86.7 | 9.3 |
| 0 6 −2 | 1.5289 | 60.51 | 2 | 393.0 | 5.1 | 87.2 | 9.4 |
| 3 −5 4 | 1.5257 | 60.65 | 2 | 254.0 | 2.1 | 75.1 | 6.9 |
| 5 3 7 | 1.5250 | 60.68 | 2 | 248.7 | 2.0 | 72.7 | 6.5 |
| 6 0 −1 | 1.4737 | 63.02 | 2 | 510.6 | 7.8 | 117.7 | 16.1 |
| −2 6 4 | 1.4736 | 63.03 | 2 | 398.2 | 4.8 | 91.3 | 9.7 |
| 5 3 −1 | 1.4719 | 63.11 | 2 | 228.4 | 1.6 | 68.2 | 5.4 |
| 2 6 −1 | 1.4716 | 63.13 | 2 | 370.5 | 4.1 | 83.6 | 8.1 |
| 2 6 6 | 1.4711 | 63.15 | 2 | 377.3 | 4.3 | 86.6 | 8.7 |
| 3 5 7 | 1.4680 | 63.30 | 2 | 346.8 | 3.6 | 105.3 | 12.8 |
| 2 −6 3 | 1.4674 | 63.33 | 2 | 368.0 | 4.0 | 84.9 | 8.3 |
| 4 0 −4 | 1.4631 | 63.54 | 2 | 472.2 | 6.6 | 108.2 | 13.4 |
| 6 0 7 | 1.4622 | 63.58 | 2 | 397.7 | 4.7 | 80.3 | 7.4 |
| 0 4 7 | 1.4609 | 63.64 | 2 | 469.0 | 6.5 | 108.2 | 13.4 |
| 0 4 −5 | 1.4577 | 63.80 | 2 | 455.9 | 6.1 | 104.4 | 12.4 |
| 4 0 8 | 1.4518 | 64.09 | 2 | 440.5 | 5.6 | 100.5 | 11.5 |
| 2 0 8 | 1.4343 | 64.97 | 2 | 365.1 | 3.8 | 73.1 | 5.9 |
| 3 5 −2 | 1.4099 | 66.24 | 2 | 243.4 | 1.6 | 74.6 | 6.0 |
| −4 4 4 | 1.4052 | 66.48 | 2 | 304.8 | 2.5 | 67.0 | 4.8 |
| 4 4 −2 | 1.4038 | 66.56 | 2 | 306.9 | 2.5 | 66.7 | 4.8 |
| 3 −5 5 | 1.4029 | 66.61 | 2 | 283.5 | 2.1 | 86.7 | 8.1 |
| 4 4 8 | 1.3979 | 66.88 | 2 | 398.0 | 4.2 | 90.1 | 8.7 |
| 4 −4 6 | 1.3946 | 67.06 | 2 | 410.7 | 4.4 | 93.6 | 9.3 |
| −3 5 5 | 1.3519 | 69.47 | 2 | 237.9 | 1.4 | 72.8 | 5.4 |

### Limits

As a test, six supercells were drawn from the harmonic phonons' own distribution of displacements, with zero-point motion. This is the rms force that the harmonic constants miss in them, as a share of the whole, at the first of 100, 300 and 600 K where it passes 40%. A large share need not shift an element's mean frequency much.

| T (K) | All atoms of F1 | Zn | Br | Ba | Eu |
| --- | --- | --- | --- | --- | --- |
| 600 | 46% | 40% | 45% | 40% | 63% |

Texture, absorption, anomalous scattering and diffuse scattering are left out. Each ordering is periodic, so lines that come only from its order would be weaker, broader or absent in a disordered sample. The neutron pattern is the nuclei's alone, with no magnetic lines. Neutrons are strongly absorbed by natural Eu, and that absorption is left out. In F1 46% of the rms force at 600 K isn't harmonic, so its values at that temperature and above are rough. No separate long-range electric term is added to the phonons, so the splitting of longitudinal from transverse optical modes is missing at Γ and rough near it.

## Local structure and the atoms' vibrations of polymorph F1

The phonons here are calculated in the learned interatomic potential that was used for the structure search.

Total scattering and X-ray absorption fine structure see distances between atoms, blurred by vibration. Neighbours tend to move together, so the blur is less than their separate motions would give. For two atoms joined by the unit vector d, the mean square relative displacement is σ² = d·U₁·d + d·U₂·d − 2⟨(d·u₁)(d·u₂)⟩, where U is an atom's own mean square displacement and the last term is summed over all the phonons with their phases.

Polymorph F1's values are those of ordering S2 (P-1, 36 atoms) alone. It stands for 98% of the weight at 300 K, which is its own and that of any other orderings that weren't calculated and are assigned to it. It is periodic, so disorder among the sites isn't included.

### Polymorph F1

The phonons are the learned potential's, from a supercell of 216 atoms and a mesh of 8×8×8 wave vectors. Distances are those of its static structure, with no thermal expansion.

#### Near contacts

Each row is a set of contacts that symmetry makes equal, in the first shell of its two elements. Two elements are listed if their shortest distance is within 1.25 times the larger of their nearest-neighbour distances. A shell ends at the widest gap in their distances that begins within 1.35 times the shortest. σ² is in Å². The last column is the share of the two atoms' separate motion at 300 K that their moving together removes.

| Pair | Length (Å) | In the primitive cell | σ² at 20 K | σ² at 100 K | σ² at 200 K | σ² at 300 K | σ² at 450 K | σ² at 600 K | Correlation |
| --- | --- | --- | --- | --- | --- | --- | --- | --- | --- |
| Zn–Br | 2.391 | 2 | 0.0021 | 0.0024 | 0.0034 | 0.0047 | 0.0067 | 0.0088 | 88% |
| Zn–Br | 2.393 | 2 | 0.0022 | 0.0024 | 0.0035 | 0.0047 | 0.0068 | 0.0089 | 88% |
| Zn–Br | 2.399 | 2 | 0.0022 | 0.0024 | 0.0035 | 0.0048 | 0.0069 | 0.0090 | 86% |
| Zn–Br | 2.406 | 2 | 0.0022 | 0.0025 | 0.0036 | 0.0050 | 0.0072 | 0.0094 | 85% |
| Zn–Br | 2.413 | 2 | 0.0023 | 0.0026 | 0.0037 | 0.0052 | 0.0074 | 0.0098 | 88% |
| Zn–Br | 2.414 | 2 | 0.0023 | 0.0026 | 0.0037 | 0.0052 | 0.0074 | 0.0098 | 88% |
| Zn–Br | 2.424 | 2 | 0.0023 | 0.0027 | 0.0039 | 0.0055 | 0.0079 | 0.0104 | 88% |
| Zn–Br | 2.428 | 2 | 0.0024 | 0.0027 | 0.0040 | 0.0056 | 0.0081 | 0.0106 | 88% |
| Ba–Br | 3.213 | 2 | 0.0029 | 0.0046 | 0.0080 | 0.0117 | 0.0173 | 0.0229 | 68% |
| Ba–Br | 3.214 | 2 | 0.0029 | 0.0044 | 0.0077 | 0.0113 | 0.0167 | 0.0221 | 65% |
| Ba–Br | 3.270 | 2 | 0.0032 | 0.0052 | 0.0093 | 0.0136 | 0.0202 | 0.0269 | 64% |
| Ba–Br | 3.273 | 2 | 0.0030 | 0.0050 | 0.0088 | 0.0129 | 0.0192 | 0.0254 | 60% |
| Ba–Br | 3.275 | 2 | 0.0033 | 0.0055 | 0.0099 | 0.0146 | 0.0216 | 0.0287 | 59% |
| Ba–Br | 3.277 | 2 | 0.0032 | 0.0056 | 0.0100 | 0.0147 | 0.0218 | 0.0290 | 58% |
| Ba–Br | 3.279 | 2 | 0.0031 | 0.0052 | 0.0092 | 0.0135 | 0.0200 | 0.0266 | 63% |
| Ba–Br | 3.282 | 2 | 0.0033 | 0.0056 | 0.0101 | 0.0148 | 0.0220 | 0.0292 | 57% |
| Ba–Br | 3.293 | 2 | 0.0033 | 0.0055 | 0.0099 | 0.0145 | 0.0216 | 0.0287 | 60% |
| Ba–Br | 3.303 | 2 | 0.0033 | 0.0057 | 0.0102 | 0.0150 | 0.0222 | 0.0295 | 58% |
| Ba–Br | 3.308 | 2 | 0.0033 | 0.0058 | 0.0106 | 0.0155 | 0.0231 | 0.0307 | 61% |
| Ba–Br | 3.309 | 2 | 0.0035 | 0.0063 | 0.0114 | 0.0167 | 0.0249 | 0.0331 | 58% |
| Ba–Br | 3.309 | 2 | 0.0033 | 0.0059 | 0.0107 | 0.0158 | 0.0234 | 0.0312 | 61% |
| Ba–Br | 3.312 | 2 | 0.0034 | 0.0059 | 0.0106 | 0.0155 | 0.0231 | 0.0307 | 59% |
| Ba–Br | 3.370 | 2 | 0.0038 | 0.0074 | 0.0135 | 0.0200 | 0.0298 | 0.0396 | 46% |
| Ba–Br | 3.407 | 2 | 0.0043 | 0.0090 | 0.0168 | 0.0248 | 0.0370 | 0.0493 | 40% |
| Eu–Br | 3.093 | 2 | 0.0030 | 0.0051 | 0.0091 | 0.0134 | 0.0199 | 0.0264 | 64% |
| Eu–Br | 3.126 | 2 | 0.0030 | 0.0051 | 0.0091 | 0.0133 | 0.0197 | 0.0262 | 61% |
| Eu–Br | 3.128 | 2 | 0.0032 | 0.0057 | 0.0104 | 0.0153 | 0.0227 | 0.0302 | 55% |
| Eu–Br | 3.129 | 2 | 0.0032 | 0.0055 | 0.0099 | 0.0145 | 0.0215 | 0.0285 | 58% |
| Eu–Br | 3.135 | 2 | 0.0033 | 0.0058 | 0.0105 | 0.0154 | 0.0229 | 0.0304 | 56% |
| Eu–Br | 3.141 | 2 | 0.0032 | 0.0056 | 0.0101 | 0.0148 | 0.0220 | 0.0292 | 61% |
| Eu–Br | 3.149 | 2 | 0.0034 | 0.0059 | 0.0107 | 0.0158 | 0.0235 | 0.0312 | 60% |
| Eu–Br | 3.161 | 2 | 0.0032 | 0.0056 | 0.0101 | 0.0149 | 0.0221 | 0.0294 | 54% |
| Eu–Br | 3.192 | 2 | 0.0038 | 0.0077 | 0.0142 | 0.0210 | 0.0313 | 0.0416 | 50% |
| Eu–Br | 3.218 | 2 | 0.0039 | 0.0077 | 0.0144 | 0.0212 | 0.0316 | 0.0421 | 44% |
| Eu–Br | 3.227 | 2 | 0.0041 | 0.0085 | 0.0158 | 0.0234 | 0.0349 | 0.0464 | 41% |
| Eu–Br | 3.236 | 2 | 0.0038 | 0.0080 | 0.0149 | 0.0220 | 0.0328 | 0.0436 | 47% |
| Eu–Br | 3.237 | 2 | 0.0041 | 0.0087 | 0.0162 | 0.0240 | 0.0357 | 0.0476 | 45% |
| Eu–Br | 3.244 | 2 | 0.0041 | 0.0087 | 0.0163 | 0.0241 | 0.0359 | 0.0478 | 38% |
| Eu–Br | 3.244 | 2 | 0.0039 | 0.0085 | 0.0159 | 0.0236 | 0.0352 | 0.0468 | 46% |
| Eu–Br | 3.263 | 2 | 0.0043 | 0.0093 | 0.0175 | 0.0259 | 0.0387 | 0.0515 | 38% |

Where a shell is narrow, a measurement sees its thermal σ² and the static variance of its lengths added together. By kind, and split at any gap of over 0.2 Å, these are:

| Pair | Contacts in the primitive cell | Mean length (Å) | Static variance (Å²) | Thermal σ² at 20 K (Å²) | At 300 K | Range of lengths (Å) | Range of σ² at 300 K |
| --- | --- | --- | --- | --- | --- | --- | --- |
| Zn–Br | 16 | 2.409 | 0.0002 | 0.0022 | 0.0051 | 2.391 to 2.428 | 0.0047 to 0.0056 |
| Ba–Br | 32 | 3.293 | 0.0022 | 0.0033 | 0.0153 | 3.213 to 3.407 | 0.0113 to 0.0248 |
| Eu–Br | 32 | 3.183 | 0.0029 | 0.0036 | 0.0189 | 3.093 to 3.263 | 0.0133 to 0.0259 |

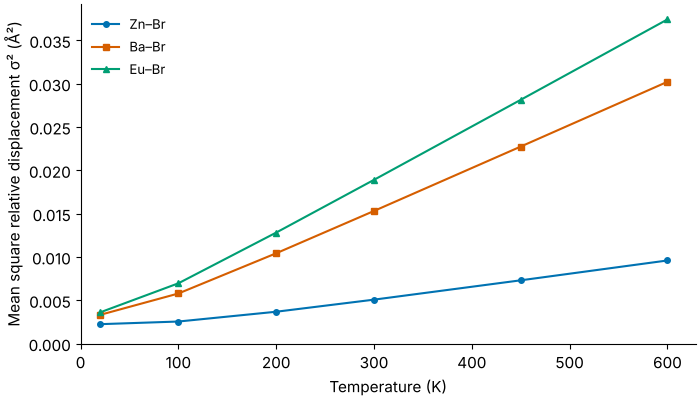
The mean σ² of each kind of near contact in F1. A stiff bond has a small value that rises slowly.

#### Pair distribution

Every pair within 13.5 Å adds a Gaussian of variance σ² at its distance. With ρᵢⱼ(r) the pairs of two elements per Å and per atom, each counted from both of its atoms, ρ the atoms per Å³ and w an element's weight, G(r) = Σ wᵢ·wⱼ·ρᵢⱼ(r)/(⟨w⟩²·r) − 4πr·ρ. Here ρ = 1/32.235. For X-rays w is taken as the atomic number, and for neutrons it is the natural element's scattering length in pymatgen's table. At 300 K, in 1/Å²:

| r (Å) | X-rays | neutrons |
| --- | --- | --- |
| 1.20 | −0.47 | −0.47 |
| 1.30 | −0.51 | −0.51 |
| 1.40 | −0.55 | −0.55 |
| 1.50 | −0.58 | −0.58 |
| 1.60 | −0.62 | −0.62 |
| 1.70 | −0.66 | −0.66 |
| 1.80 | −0.70 | −0.70 |
| 1.90 | −0.74 | −0.74 |
| 2.00 | −0.78 | −0.78 |
| 2.10 | −0.82 | −0.82 |
| 2.20 | −0.84 | −0.83 |
| 2.30 | −0.44 | −0.27 |
| 2.40 | 0.41 | 0.91 |
| 2.50 | −0.40 | −0.19 |
| 2.60 | −0.97 | −0.96 |
| 2.70 | −1.05 | −1.05 |
| 2.80 | −1.04 | −1.04 |
| 2.90 | −0.78 | −0.85 |
| 3.00 | 0.07 | −0.16 |
| 3.10 | 1.50 | 0.91 |
| 3.20 | 2.52 | 1.59 |
| 3.30 | 2.17 | 1.27 |
| 3.40 | 0.90 | 0.44 |
| 3.50 | 0.06 | 0.13 |
| 3.60 | 0.07 | 0.54 |
| 3.70 | 0.35 | 1.05 |
| 3.80 | 0.43 | 1.18 |
| 3.90 | 0.25 | 0.90 |
| 4.00 | −0.01 | 0.45 |
| 4.10 | −0.30 | −0.01 |
| 4.20 | −0.63 | −0.42 |
| 4.30 | −0.88 | −0.69 |
| 4.40 | −0.98 | −0.75 |
| 4.50 | −0.94 | −0.70 |
| 4.60 | −0.88 | −0.64 |
| 4.70 | −0.80 | −0.59 |
| 4.80 | −0.72 | −0.57 |
| 4.90 | −0.62 | −0.56 |
| 5.00 | −0.35 | −0.46 |
| 5.10 | 0.28 | −0.16 |
| 5.20 | 1.08 | 0.28 |
| 5.30 | 1.43 | 0.59 |
| 5.40 | 1.12 | 0.61 |
| 5.50 | 0.57 | 0.47 |
| 5.60 | 0.20 | 0.31 |
| 5.70 | 0.00 | 0.13 |
| 5.80 | −0.06 | −0.02 |
| 5.90 | 0.07 | −0.01 |
| 6.00 | 0.37 | 0.18 |
| 6.10 | 0.66 | 0.40 |
| 6.20 | 0.75 | 0.48 |
| 6.30 | 0.59 | 0.37 |
| 6.40 | 0.31 | 0.17 |
| 6.50 | 0.09 | 0.02 |
| 6.60 | −0.04 | −0.06 |
| 6.70 | −0.18 | −0.18 |
| 6.80 | −0.41 | −0.37 |
| 6.90 | −0.66 | −0.57 |
| 7.00 | −0.79 | −0.65 |
| 7.10 | −0.75 | −0.55 |
| 7.20 | −0.54 | −0.31 |
| 7.30 | −0.25 | −0.02 |
| 7.40 | 0.00 | 0.22 |
| 7.50 | 0.06 | 0.28 |
| 7.60 | −0.06 | 0.17 |
| 7.70 | −0.22 | 0.01 |
| 7.80 | −0.28 | −0.11 |
| 7.90 | −0.21 | −0.14 |
| 8.00 | −0.07 | −0.11 |

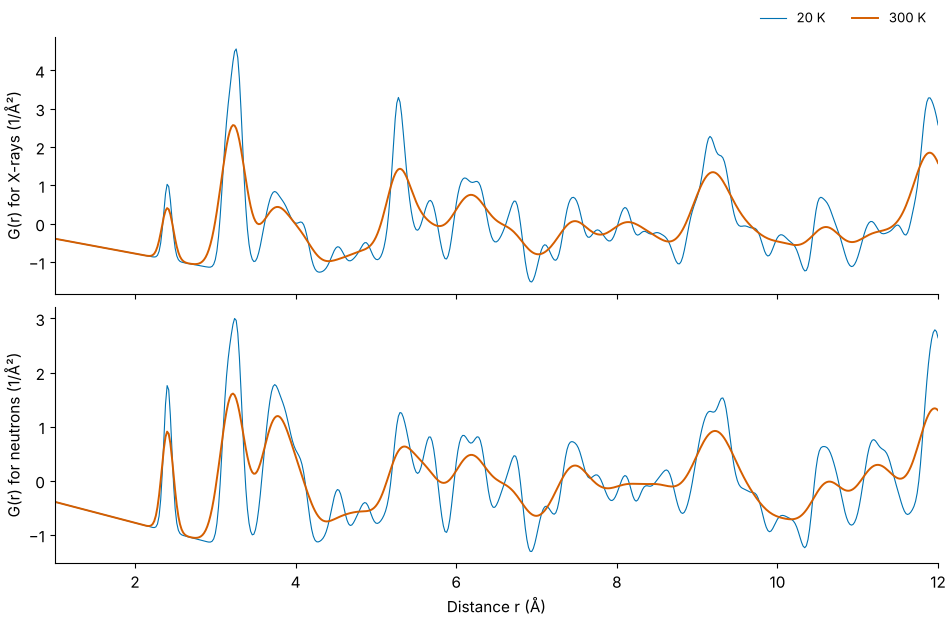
The reduced pair distribution function of F1 at 20 and 300 K, weighted for X-rays and for neutrons. The peaks' widths come from harmonic vibration alone, with no instrument's blur.

#### Kinetic energies and isotopes

An atom's kinetic energy K is half of its share of every mode's energy, and its mean force constant is its mass times its mean square angular frequency. K exceeds the classical 3kT/2 by an amount that, when hot, goes as the force constant over the mass, so among one element's sites the stiffest draws the heavy isotopes most. Modes too soft to count elsewhere are given their classical energy here. For a nominal isotope one unit heavier than the element's mean mass m, whether or not it has one, ln β = (K/kT − 3/2)/(m + 1), to first order in the mass. For the first site below at 300 K that is (40.968/25.852 − 1.5)/(65.38 + 1) = 1.28×10⁻³. Between two phases at equilibrium the difference of their 1000 ln β is the vibrational part of the fractionation, per thousand. In the heaviest elements the nucleus's size matters more.

| Element | Atoms | Nearest neighbour (Å) | K at 20 K (meV) | K at 300 K | K at 600 K | Force constant (N/m) | 1000 ln β at 300 K | At 600 K |
| --- | --- | --- | --- | --- | --- | --- | --- | --- |
| Zn | 2 | 2.393 | 14.435 | 40.968 | 78.666 | 116 | 1.28 | 0.32 |
| Zn | 2 | 2.391 | 14.410 | 40.959 | 78.661 | 115 | 1.27 | 0.32 |
| Br | 2 | 2.406 | 9.834 | 39.819 | 78.081 | 67 | 0.50 | 0.13 |
| Br | 2 | 2.399 | 9.842 | 39.830 | 78.087 | 67 | 0.50 | 0.13 |
| Br | 2 | 3.129 | 9.057 | 39.532 | 77.935 | 48 | 0.36 | 0.09 |
| Br | 2 | 3.135 | 8.977 | 39.521 | 77.929 | 47 | 0.36 | 0.09 |
| Br | 2 | 2.391 | 9.221 | 39.749 | 78.046 | 62 | 0.46 | 0.12 |
| Br | 2 | 2.413 | 9.471 | 39.744 | 78.043 | 62 | 0.46 | 0.12 |
| Br | 2 | 3.213 | 9.086 | 39.539 | 77.938 | 48 | 0.36 | 0.09 |
| Br | 2 | 3.093 | 8.964 | 39.524 | 77.931 | 48 | 0.36 | 0.09 |
| Br | 2 | 2.424 | 10.038 | 39.814 | 78.078 | 66 | 0.50 | 0.12 |
| Br | 2 | 2.428 | 10.121 | 39.824 | 78.083 | 67 | 0.50 | 0.13 |
| Br | 2 | 2.414 | 9.454 | 39.744 | 78.043 | 62 | 0.46 | 0.12 |
| Br | 2 | 2.393 | 9.290 | 39.756 | 78.050 | 63 | 0.47 | 0.12 |
| Ba | 2 | 3.213 | 7.864 | 39.380 | 77.858 | 66 | 0.17 | 0.04 |
| Ba | 2 | 3.273 | 7.889 | 39.378 | 77.857 | 66 | 0.17 | 0.04 |
| Eu | 2 | 3.093 | 6.939 | 39.235 | 77.785 | 55 | 0.12 | 0.03 |
| Eu | 2 | 3.128 | 6.911 | 39.231 | 77.783 | 55 | 0.11 | 0.03 |

### Limits

As a test, six supercells were drawn from the harmonic phonons' own distribution of displacements, with zero-point motion. This is the rms force that the harmonic constants miss in them, as a share of the whole, at the first of 100, 300 and 600 K where it passes 40%. A large share need not shift an element's mean frequency much.

| T (K) | All atoms of F1 | Zn | Br | Ba | Eu |
| --- | --- | --- | --- | --- | --- |
| 600 | 46% | 40% | 45% | 40% | 63% |

The motion is harmonic, so the peaks are symmetric. These values have no error bar of their own. The potential has no spins, so magnetic order, its heat capacity and its coupling to the lattice are left out. In F1 46% of the rms force at 600 K isn't harmonic, so its values at that temperature and above are rough. No separate long-range electric term is added to the phonons, so the splitting of longitudinal from transverse optical modes is missing at Γ and rough near it. Neutrons are strongly absorbed by natural Eu, and that absorption is left out.

## Optical properties of BaEuZnBr6 in polymorph F1

Values are for ordering S2 (P-1) alone. It stands for 98% of this polymorph's weight at 300 K, which includes any orderings that have no DFT of their own.

#### Set-up

The cell has 36 atoms, and these vectors in Å, which fix the axes x, y and z and all fractional coordinates: a₁ = (10.5357, 0.0020, -0.0152); a₂ = (0.0121, 10.6305, 0.0028); a₃ = (5.1531, 2.6725, 10.4030). The ground state is that of r²SCAN+rVV10 in VASP, at 600 eV on a 3×3×3 mesh, with 324 valence electrons. A Hubbard U − J of 5.3 eV on the f shell of Eu is added, as calculated in VASP for this composition, chosen within the range tried to match HSE06's gap, and the structure is kept as it was relaxed, without a U and with the relaxation's own spins. The spins are in the lowest collinear order that was found for a cell of 36 atoms, with all parallel.

```
       N       E                     dE             d eps       ncg     rms          rms(c)
DAV:   1     0.407077995225E+04    0.40708E+04   -0.13226E+05 13725   0.192E+03
DAV:   2     0.605175342279E+03   -0.34656E+04   -0.31965E+04 14925   0.544E+02
DAV:   3    -0.522633000253E+03   -0.11278E+04   -0.10516E+04 19500   0.297E+02
DAV:   4    -0.706635552044E+03   -0.18400E+03   -0.18096E+03 21990   0.161E+02
DAV:   5    -0.719317744831E+03   -0.12682E+02   -0.12560E+02 22200   0.524E+01
DAV:   6    -0.720506741132E+03   -0.11890E+01   -0.11816E+01 23145   0.142E+01    0.718E+01
DAV:   7    -0.677747995688E+03    0.42759E+02   -0.24748E+01 21030   0.533E+01    0.437E+01
DAV:   8    -0.680216504801E+03   -0.24685E+01   -0.10208E+01 22590   0.161E+01    0.354E+01
DAV:   9    -0.680107891623E+03    0.10861E+00   -0.25220E+00 22140   0.517E+00    0.350E+01
DAV:  10    -0.680159495938E+03   -0.51604E-01   -0.10372E+00 22845   0.417E+00    0.234E+01
DAV:  11    -0.680312588296E+03   -0.15309E+00   -0.17933E+00 20805   0.652E+00    0.283E+01
DAV:  12    -0.680483955745E+03   -0.17137E+00   -0.80273E-01 22905   0.391E+00    0.353E+00
DAV:  13    -0.680428654498E+03    0.55301E-01   -0.43992E-01 21705   0.248E+00    0.403E+00
DAV:  14    -0.680436363548E+03   -0.77090E-02   -0.16741E-01 24705   0.114E+00    0.677E-01
DAV:  15    -0.680442836752E+03   -0.64732E-02   -0.82684E-02 24435   0.740E-01    0.556E-01
DAV:  16    -0.680448497607E+03   -0.56609E-02   -0.51403E-02 24660   0.404E-01    0.378E-01
DAV:  17    -0.680451852194E+03   -0.33546E-02   -0.32691E-02 25050   0.341E-01    0.354E-01
DAV:  18    -0.680453820538E+03   -0.19683E-02   -0.20106E-02 24960   0.230E-01    0.286E-01
DAV:  19    -0.680455007120E+03   -0.11866E-02   -0.12727E-02 25125   0.188E-01    0.141E-01
DAV:  20    -0.680455795078E+03   -0.78796E-03   -0.80232E-03 24885   0.123E-01    0.936E-02
DAV:  21    -0.680456289448E+03   -0.49437E-03   -0.51720E-03 23685   0.107E-01    0.389E-02
DAV:  22    -0.680456617044E+03   -0.32760E-03   -0.31995E-03 22440   0.738E-02    0.191E-02
DAV:  23    -0.680456828823E+03   -0.21178E-03   -0.21326E-03 17295   0.601E-02    0.273E-02
DAV:  24    -0.680456969031E+03   -0.14021E-03   -0.14224E-03 14745   0.470E-02    0.326E-02
DAV:  25    -0.680457060810E+03   -0.91779E-04   -0.93097E-04 13020   0.392E-02    0.173E-02
DAV:  26    -0.680457115180E+03   -0.54370E-04   -0.57263E-04 11385   0.326E-02    0.139E-02
DAV:  27    -0.680457152650E+03   -0.37470E-04   -0.36410E-04 10680   0.283E-02    0.941E-03
DAV:  28    -0.680457173881E+03   -0.21232E-04   -0.24097E-04 10170   0.238E-02    0.719E-03
DAV:  29    -0.680457190371E+03   -0.16490E-04   -0.15407E-04 10080   0.223E-02    0.704E-03
DAV:  30    -0.680457199392E+03   -0.90205E-05   -0.10657E-04 10080   0.179E-02
   1 F= -.68045720E+03 E0= -.68045720E+03  d E =-.143439E-15  mag=    28.0000
```

Its density was then held while many empty bands were found on other meshes. ε₂ is the sum of the squared dipoles of all the vertical transitions at each energy, broadened by Gaussians of 0.1 eV, since tetrahedra need too much memory in so large a cell. This treats electrons and holes as independent, so it has no excitons, no local fields and no transitions that need a phonon. These are the optical run's main settings.

```
ENCUT = 600
NBANDS = 499
ISMEAR = 0
SIGMA = 0.1
ISPIN = 2
LDAU = True
LDAUL = -1 -1 -1 3
LDAUU = 0.0 0.0 0.0 5.3
METAGGA = R2SCAN
LUSE_VDW = True
BPARAM = 11.95
CPARAM = 0.0093
ICHARG = 11
LOPTICS = True
OMEGAMAX = 120
NEDOS = 12001
CSHIFT = 1e-06
```

#### Convergence

Both meshes are moved off Γ by half a step, along each axis that has more than one point. A point that lies right on a light band's edge gives that edge too much weight, and here the edge is at Γ.

On the 2×1×1 mesh VASP's real part begins with the static tensor:

```
  frequency dependent      REAL DIELECTRIC FUNCTION (independent particle, no local field effects) density-density
     E(ev)        X           Y           Z
    0.000000    3.598584    3.726663    3.689723
```

On the 3×2×2 mesh VASP's real part begins with the static tensor:

```
  frequency dependent      REAL DIELECTRIC FUNCTION (independent particle, no local field effects) density-density
     E(ev)        X           Y           Z
    0.000000    3.595067    3.647865    3.640323
```

| Mesh | Distinct points | Bands | Complete to (eV) | Least direct gap (eV) | ε₁(0) along x | Along y | Along z | Mean |
| --- | --- | --- | --- | --- | --- | --- | --- | --- |
| 2×1×1 | 1 | 510 | 22.15 | 3.159 | 3.598 | 3.727 | 3.690 | 3.671 |
| 3×2×2 | 6 | 540 | 23.45 | 3.229 | 3.595 | 3.648 | 3.640 | 3.628 |

A run is complete up to its top band's lowest level, measured from the valence top. VASP rounds the number of bands up to suit its processors, so two meshes can have unlike numbers. The finer mesh is the one used from here on. As a check, the static limit was also summed directly from the dipoles at the mesh's points, as ε = 1 + (8π e²/V) Σ w r²/ΔE, where r² is the squared dipole as a mean over x, y and z, with e² = 14.400 eV Å, V = 1165.88 Å³ and w each point's weight with its spins. That gives 3.628, against 3.628 from VASP. Up to 20 eV, where both runs are complete, this sum is 3.563 on the coarser mesh and 3.515 on the finer. The table shows how this sum and the oscillator strengths build up with the transitions' energy.

| Up to (eV) | ε₁(0) so far | Electrons' worth of strength |
| --- | --- | --- |
| 4 | 1.013 | 0.15 |
| 5 | 1.080 | 1.37 |
| 6 | 1.303 | 7.24 |
| 7 | 1.696 | 21.54 |
| 8 | 2.180 | 44.49 |
| 9 | 2.521 | 65.20 |
| 10 | 2.760 | 83.31 |
| 11 | 2.937 | 99.79 |
| 12 | 3.066 | 114.20 |
| 14 | 3.253 | 140.56 |
| 16 | 3.354 | 159.56 |
| 18 | 3.451 | 183.25 |
| 20 | 3.515 | 202.45 |
| 22 | 3.551 | 216.09 |
| 24 | 3.586 | 231.80 |
| 26 | 3.611 | 244.65 |
| 28 | 3.618 | 248.96 |
| 30 | 3.621 | 251.55 |
| all | 3.628 | 257.51 |

A complete set of bands would give about the cell's 324 electrons, so 66 are missing, all in transitions above 23.45 eV. One electron's strength at the energy ΔE adds (4π e² ħ²/mV)/ΔE² = 1.18 eV²/ΔE² to the static permittivity. So the permittivity here is too low, by at most 66 × 1.18/23.45² = 0.14, and by less as far as those transitions lie higher.

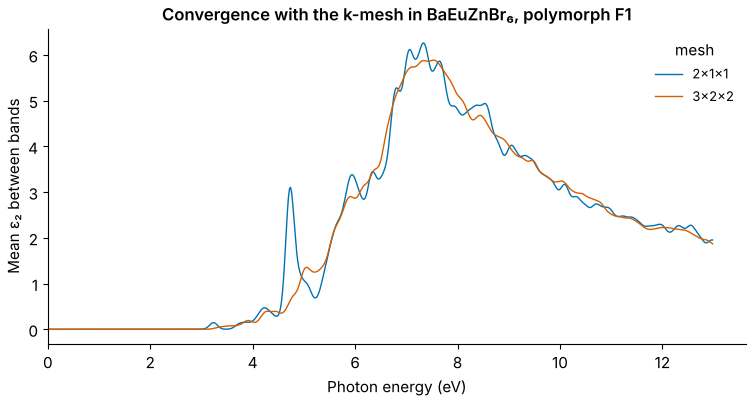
The mean ε₂ of transitions between bands on each k-mesh, as calculated, with no shift and no further smoothing.

#### The gap

The band edges were sought on the finer mesh and in a further run at the held density, at Γ and at the points where the band edges lay without a U. These are VASP's levels in eV round the gap, where the edges and the least direct gap lie.

```
 spin component 1
 k-point     2 :       0.0000    0.0000    0.3333
  band No.  band energies     occupation
    175       1.6902      1.00000
    176       1.7058      1.00000
    177       4.9499      0.00000
    178       5.3017      0.00000
 spin component 1
 k-point     3 :       0.0000    0.0000    0.0000
  band No.  band energies     occupation
    175       1.6958      1.00000
    176       1.6968      1.00000
    177       4.6826      0.00000
    178       5.2118      0.00000
```

So r²SCAN+rVV10+U has the valence top at (0, 0, 0.333), spin 1 and the conduction bottom at Γ, spin 1, and its gap is 4.6826 − 1.7058 = 2.977 eV. The least direct gap is 2.986 eV, at Γ, spin 1.

A semilocal functional tends to make gaps too narrow, so the levels were calculated again in the hybrid HSE06, with no U. A gap needs fewer k-points than a spectrum does. It was run at 500 eV on a 2×2×1 mesh, with the points where the band edges lay without a U added at no weight where the mesh lacks them. r²SCAN+U was run first with the same settings and no rVV10, to give the starting orbitals and a gap to compare with.

```
 spin component 1
 k-point     1 :       0.0000    0.0000    0.0000
  band No.  band energies     occupation
    175       1.7080      1.00000
    176       1.7090      1.00000
    177       4.7559      0.00000
    178       5.2687      0.00000
 k-point     2 :       0.5000    0.0000    0.0000
  band No.  band energies     occupation
    175       1.6959      1.00000
    176       1.7011      1.00000
    177       5.2126      0.00000
    178       5.2230      0.00000
 k-point     3 :       0.0000    0.5000    0.0000
  band No.  band energies     occupation
    175       1.7028      1.00000
    176       1.7046      1.00000
    177       5.2423      0.00000
    178       5.3352      0.00000
 k-point     4 :       0.5000    0.5000    0.0000
  band No.  band energies     occupation
    175       1.6975      1.00000
    176       1.6999      1.00000
    177       5.3129      0.00000
    178       5.3636      0.00000
 k-point     5 :       0.0000    0.0000    0.3333
  band No.  band energies     occupation
    175       1.7025      1.00000
    176       1.7179      1.00000
    177       5.0105      0.00000
    178       5.3616      0.00000
 spin component 2
 k-point     1 :       0.0000    0.0000    0.0000
  band No.  band energies     occupation
    147       0.2455      1.00000
    148       0.3372      1.00000
    149       4.8412      0.00000
    150       5.3944      0.00000
 k-point     2 :       0.5000    0.0000    0.0000
  band No.  band energies     occupation
    147       0.2356      1.00000
    148       0.2559      1.00000
    149       5.3167      0.00000
    150       5.3248      0.00000
 k-point     3 :       0.0000    0.5000    0.0000
  band No.  band energies     occupation
    147       0.2314      1.00000
    148       0.2694      1.00000
    149       5.3570      0.00000
    150       5.3859      0.00000
 k-point     4 :       0.5000    0.5000    0.0000
  band No.  band energies     occupation
    147       0.2429      1.00000
    148       0.2804      1.00000
    149       5.4203      0.00000
    150       5.4447      0.00000
 k-point     5 :       0.0000    0.0000    0.3333
  band No.  band energies     occupation
    147       0.2398      1.00000
    148       0.3617      1.00000
    149       5.0870      0.00000
    150       5.4758      0.00000
```

Its gap is 4.7559 − 1.7179 = 3.038 eV, and its least direct gap among these few points 3.047 eV. The hybrid then took these settings and cycles.

```
ENCUT = 500
NBANDS = 220
ISPIN = 2
GGA = PE
LHFCALC = True
HFSCREEN = 0.20787
PRECFOCK = Fast
```

```
       N       E                     dE             d eps       ncg     rms          rms(c)
DAV:   1    -0.231516008015E+03   -0.23152E+03   -0.90324E+00  6380   0.236E+01    0.771E+00
DAV:   2    -0.231618420721E+03   -0.10241E+00   -0.81326E-01  7420   0.346E+00    0.577E+00
DAV:   3    -0.231617147394E+03    0.12733E-02   -0.70710E-02  7660   0.148E+00    0.410E+00
DAV:   4    -0.231615346390E+03    0.18010E-02   -0.13648E-02  6440   0.738E-01    0.292E+00
DAV:   5    -0.231614843890E+03    0.50250E-03   -0.67345E-03  5760   0.322E-01    0.217E+00
DAV:   6    -0.231614747196E+03    0.96694E-04   -0.29391E-03  4820   0.169E-01    0.165E+00
DAV:   7    -0.231614730786E+03    0.16410E-04   -0.12266E-03  4460   0.145E-01
   1 F= -.23161473E+03 E0= -.23161473E+03  d E =-.416190E-44  mag=    28.0000
```

These are its levels at every point that was run.

```
 spin component 1
 k-point     1 :       0.0000    0.0000    0.0000
  band No.  band energies     occupation
    175       1.9370      1.00000
    176       1.9388      1.00000
    177       4.9546      0.00000
    178       5.5472      0.00000
 k-point     2 :       0.5000    0.0000    0.0000
  band No.  band energies     occupation
    175       1.9280      1.00000
    176       1.9327      1.00000
    177       5.4955      0.00000
    178       5.5064      0.00000
 k-point     3 :       0.0000    0.5000    0.0000
  band No.  band energies     occupation
    175       1.9347      1.00000
    176       1.9352      1.00000
    177       5.5329      0.00000
    178       5.6150      0.00000
 k-point     4 :       0.5000    0.5000    0.0000
  band No.  band energies     occupation
    175       1.9290      1.00000
    176       1.9314      1.00000
    177       5.5985      0.00000
    178       5.6688      0.00000
 k-point     5 :       0.0000    0.0000    0.3333
  band No.  band energies     occupation
    175       1.9332      1.00000
    176       1.9457      1.00000
    177       5.2613      0.00000
    178       5.6236      0.00000
 spin component 2
 k-point     1 :       0.0000    0.0000    0.0000
  band No.  band energies     occupation
    147      -0.2206      1.00000
    148      -0.1310      1.00000
    149       5.0192      0.00000
    150       5.6615      0.00000
 k-point     2 :       0.5000    0.0000    0.0000
  band No.  band energies     occupation
    147      -0.2439      1.00000
    148      -0.2216      1.00000
    149       5.5866      0.00000
    150       5.5939      0.00000
 k-point     3 :       0.0000    0.5000    0.0000
  band No.  band energies     occupation
    147      -0.2455      1.00000
    148      -0.2038      1.00000
    149       5.6323      0.00000
    150       5.6530      0.00000
 k-point     4 :       0.5000    0.5000    0.0000
  band No.  band energies     occupation
    147      -0.2358      1.00000
    148      -0.1917      1.00000
    149       5.6910      0.00000
    150       5.7360      0.00000
 k-point     5 :       0.0000    0.0000    0.3333
  band No.  band energies     occupation
    147      -0.2327      1.00000
    148      -0.1029      1.00000
    149       5.3213      0.00000
    150       5.7301      0.00000
```

The valence top lies at (0, 0, 0.333) in spin 1 and the conduction bottom at Γ in spin 1, so the gap is 4.9546 − 1.9457 = 3.009 eV. Among these points the least direct gap is 3.016 eV, at Γ. At the same settings the hybrid thus changes the gap by -0.029 eV. Those settings, with no rVV10, a lower cutoff and fewer points, take the gap from r²SCAN+rVV10+U's 2.977 to 3.038 eV, which no error bar here covers. Against the gap of the spectrum's own bands, HSE06's lies 3.0089 − 2.9768 = 0.0321 eV higher. Moving all their empty levels up by that puts their least direct gap at 2.986 + 0.032 = 3.02 eV.

U was chosen so that r²SCAN+U gives HSE06's gap in this composition, so the two gaps agree largely by construction.

These are the gaps within each spin, from the levels of those two runs.

| Spin | r²SCAN+U (eV) | HSE06 (eV) | Change |
| --- | --- | --- | --- |
| 1 | 3.038 | 3.009 | -0.029 |
| 2 | 4.479 | 5.122 | +0.643 |

So one shift doesn't suit every transition. The table of error bars also has the values with all of them moved by 0.643 eV, which shows what that could do to the permittivity and index, and doesn't apply to the edge.

For an error bar both were run again on a 1×1×1 mesh. First r²SCAN+U, then HSE06:

```
 spin component 1
 k-point     2 :       0.0000    0.0000    0.3333
  band No.  band energies     occupation
    175       1.7007      1.00000
    176       1.7163      1.00000
    177       5.0125      0.00000
    178       5.3633      0.00000
 spin component 1
 k-point     1 :       0.0000    0.0000    0.0000
  band No.  band energies     occupation
    175       1.7063      1.00000
    176       1.7073      1.00000
    177       4.7581      0.00000
    178       5.2703      0.00000
```

```
 spin component 1
 k-point     2 :       0.0000    0.0000    0.3333
  band No.  band energies     occupation
    175       1.9285      1.00000
    176       1.9412      1.00000
    177       5.2693      0.00000
    178       5.6313      0.00000
 spin component 1
 k-point     1 :       0.0000    0.0000    0.0000
  band No.  band energies     occupation
    175       1.9346      1.00000
    176       1.9366      1.00000
    177       4.9666      0.00000
    178       5.5541      0.00000
```

Here the gaps are 4.7581 − 1.7163 = 3.042 eV and 4.9666 − 1.9412 = 3.025 eV, so the hybrid's change is -0.016 eV. HSE06's gaps on the two meshes differ by |3.0089 − 3.0254| = 0.0165 eV.

Heavy atoms' orbitals make up part of the band edges, so r²SCAN+U was also run with spinors and spin–orbit coupling, self-consistently on a 2×1×1 mesh with the points where the band edges lay without a U added, and with the spins along z. These are the edges without the coupling, and then with it, where each level holds one electron.

```
 spin component 1
 k-point     3 :       0.0000    0.0000    0.3333
  band No.  band energies     occupation
    175       1.7035      1.00000
    176       1.7190      1.00000
    177       5.0111      0.00000
    178       5.3624      0.00000
 spin component 1
 k-point     1 :       0.0000    0.0000    0.0000
  band No.  band energies     occupation
    175       1.7091      1.00000
    176       1.7100      1.00000
    177       4.7566      0.00000
    178       5.2694      0.00000
```

```
 k-point     3 :       0.0000    0.0000    0.3333
  band No.  band energies     occupation
    321       1.8981      1.00000
    322       1.9072      1.00000
    323       1.9102      1.00000
    324       1.9215      1.00000
    325       5.0105      0.00000
    326       5.0873      0.00000
    327       5.3593      0.00000
    328       5.4745      0.00000
 k-point     1 :       0.0000    0.0000    0.0000
  band No.  band energies     occupation
    321       1.8991      1.00000
    322       1.9069      1.00000
    323       1.9111      1.00000
    324       1.9208      1.00000
    325       4.7560      0.00000
    326       4.8414      0.00000
    327       5.2662      0.00000
    328       5.3929      0.00000
```

The gap goes from 4.7566 − 1.7190 = 3.038 eV to 4.7560 − 1.9215 = 2.835 eV, a change of -0.203 eV. Added to HSE06's gap, that gives 2.81 eV. The spectrum below leaves the coupling out.

#### Which transitions are allowed

A transition's oscillator strength along an axis is f = ΔE |r|² / (ħ²/2m), with r the dipole between its two states, read from VASP's file WAVEDER. It is added up over degenerate levels, for one spin. ħ²/2m is 3.810 eV Å². Here and below, physical constants are CODATA's. V1 is the highest filled band and C1 the lowest empty one. Here a transition counts as allowed if f reaches 0.05 along some axis, as forbidden if it stays under 0.001, and as weak in between. These are the lowest at the points of the further run, among those from at most the 11 highest filled bands to at most the 7 lowest empty ones, with r²SCAN+rVV10+U's own energies.

At (0.167, 0.25, 0.25):

| ΔE (eV) | Spin | From | To | r² along x, y, z (Å²) | f along x | f along y | f along z | Kind |
| --- | --- | --- | --- | --- | --- | --- | --- | --- |
| 3.229 | 1 | V1 (Eu f 95%) | C1 (Zn s 41%, Br p 22% and Br s 19%) | 0.0003, 0.0017, 0.0000 | 0.0002 | 0.0015 | 0.0000 | weak |
| 3.244 | 1 | V2 (Eu f 96%) | C1 (Zn s 41%, Br p 22% and Br s 19%) | 0.0082, 0.0026, 0.0007 | 0.0070 | 0.0022 | 0.0006 | weak |
| 3.260 | 1 | V3 (Eu f 97%) | C1 (Zn s 41%, Br p 22% and Br s 19%) | 0.0003, 0.0000, 0.0015 | 0.0003 | 0.0000 | 0.0013 | weak |
| 3.292 | 1 | V4 (Eu f 98%) | C1 (Zn s 41%, Br p 22% and Br s 19%) | 0.0014, 0.0007, 0.0162 | 0.0012 | 0.0006 | 0.0140 | weak |
| 3.300 | 1 | V5 (Eu f 98%) | C1 (Zn s 41%, Br p 22% and Br s 19%) | 0.0001, 0.0029, 0.0242 | 0.0001 | 0.0025 | 0.0210 | weak |
| 3.302 | 1 | V6 (Eu f 98%) | C1 (Zn s 41%, Br p 22% and Br s 19%) | 0.0086, 0.0008, 0.0266 | 0.0075 | 0.0007 | 0.0231 | weak |
| 3.305 | 1 | V7 (Eu f 98%) | C1 (Zn s 41%, Br p 22% and Br s 19%) | 0.0008, 0.0056, 0.0105 | 0.0007 | 0.0049 | 0.0091 | weak |
| 3.308 | 1 | V8 (Eu f 99%) | C1 (Zn s 41%, Br p 22% and Br s 19%) | 0.0002, 0.0003, 0.0008 | 0.0001 | 0.0003 | 0.0007 | forbidden |
| 3.313 | 1 | V9 (Eu f 99%) | C1 (Zn s 41%, Br p 22% and Br s 19%) | 0.0008, 0.0025, 0.0004 | 0.0007 | 0.0022 | 0.0003 | weak |
| 3.317 | 1 | V10 (Eu f 99%) | C1 (Zn s 41%, Br p 22% and Br s 19%) | 0.0002, 0.0008, 0.0007 | 0.0001 | 0.0007 | 0.0006 | forbidden |
| 3.319 | 1 | V11 (Eu f 99%) | C1 (Zn s 41%, Br p 22% and Br s 19%) | 0.0000, 0.0013, 0.0048 | 0.0000 | 0.0011 | 0.0042 | weak |
| 3.600 | 1 | V1 (Eu f 95%) | C2 (Zn s 37%, Br p 19% and Eu d 15%) | 0.0008, 0.0000, 0.0081 | 0.0008 | 0.0000 | 0.0077 | weak |

At (0, 0, 0.333):

| ΔE (eV) | Spin | From | To | r² along x, y, z (Å²) | f along x | f along y | f along z | Kind |
| --- | --- | --- | --- | --- | --- | --- | --- | --- |
| 3.244 | 1 | V1 (Eu f 94%) | C1 (Zn s 41%, Br p 25% and Br s 17%) | 0.0001, 0.0003, 0.0001 | 0.0001 | 0.0003 | 0.0001 | forbidden |
| 3.260 | 1 | V2 (Eu f 95%) | C1 (Zn s 41%, Br p 25% and Br s 17%) | 0.0000, 0.0004, 0.0001 | 0.0000 | 0.0004 | 0.0001 | forbidden |
| 3.280 | 1 | V3 (Eu f 96%) | C1 (Zn s 41%, Br p 25% and Br s 17%) | 0.0073, 0.0002, 0.0014 | 0.0062 | 0.0001 | 0.0012 | weak |
| 3.315 | 1 | V4 (Eu f 98%) | C1 (Zn s 41%, Br p 25% and Br s 17%) | 0.0016, 0.0050, 0.0013 | 0.0014 | 0.0044 | 0.0011 | weak |
| 3.320 | 1 | V5 (Eu f 98%) | C1 (Zn s 41%, Br p 25% and Br s 17%) | 0.0031, 0.0024, 0.0003 | 0.0027 | 0.0021 | 0.0003 | weak |
| 3.327 | 1 | V6 (Eu f 98%) | C1 (Zn s 41%, Br p 25% and Br s 17%) | 0.0022, 0.0000, 0.0056 | 0.0019 | 0.0000 | 0.0049 | weak |
| 3.331 | 1 | V7+8 (Eu f 99%) | C1 (Zn s 41%, Br p 25% and Br s 17%) | 0.0000, 0.0178, 0.0045 | 0.0000 | 0.0155 | 0.0039 | weak |
| 3.337 | 1 | V9 (Eu f 99%) | C1 (Zn s 41%, Br p 25% and Br s 17%) | 0.0005, 0.0003, 0.0004 | 0.0005 | 0.0002 | 0.0003 | forbidden |
| 3.339 | 1 | V10 (Eu f 99%) | C1 (Zn s 41%, Br p 25% and Br s 17%) | 0.0001, 0.0042, 0.0038 | 0.0000 | 0.0037 | 0.0033 | weak |
| 3.341 | 1 | V11 (Eu f 99%) | C1 (Zn s 41%, Br p 25% and Br s 17%) | 0.0010, 0.0025, 0.0012 | 0.0009 | 0.0022 | 0.0010 | weak |
| 3.596 | 1 | V1 (Eu f 94%) | C2 (Zn s 34%, Br p 19%, Eu d 14% and Br s 10%) | 0.0012, 0.0037, 0.0009 | 0.0011 | 0.0035 | 0.0008 | weak |
| 3.612 | 1 | V2 (Eu f 95%) | C2 (Zn s 34%, Br p 19%, Eu d 14% and Br s 10%) | 0.0008, 0.0003, 0.0008 | 0.0008 | 0.0003 | 0.0008 | forbidden |

At Γ:

| ΔE (eV) | Spin | From | To | r² along x, y, z (Å²) | f along x | f along y | f along z | Kind |
| --- | --- | --- | --- | --- | --- | --- | --- | --- |
| 2.986 | 1 | V1+2 (Eu f 95%) | C1 (Zn s 41%, Br s 28% and Br p 18%) | 0.0007, 0.0021, 0.0045 | 0.0006 | 0.0016 | 0.0035 | weak |
| 3.025 | 1 | V3 (Eu f 97%) | C1 (Zn s 41%, Br s 28% and Br p 18%) | 0.0000, 0.0000, 0.0000 | 0.0000 | 0.0000 | 0.0000 | forbidden |
| 3.045 | 1 | V4 (Eu f 98%) | C1 (Zn s 41%, Br s 28% and Br p 18%) | 0.0033, 0.0121, 0.0170 | 0.0026 | 0.0097 | 0.0136 | weak |
| 3.049 | 1 | V5 (Eu f 98%) | C1 (Zn s 41%, Br s 28% and Br p 18%) | 0.0073, 0.0012, 0.0563 | 0.0059 | 0.0010 | 0.0450 | weak |
| 3.053 | 1 | V6 (Eu f 98%) | C1 (Zn s 41%, Br s 28% and Br p 18%) | 0.0247, 0.0012, 0.0304 | 0.0198 | 0.0010 | 0.0244 | weak |
| 3.057 | 1 | V7 (Eu f 98%) | C1 (Zn s 41%, Br s 28% and Br p 18%) | 0.0000, 0.0240, 0.0208 | 0.0000 | 0.0193 | 0.0167 | weak |
| 3.063 | 1 | V8 (Eu f 99%) | C1 (Zn s 41%, Br s 28% and Br p 18%) | 0.0000, 0.0000, 0.0000 | 0.0000 | 0.0000 | 0.0000 | forbidden |
| 3.070 | 1 | V9+10 (Eu f 99%) | C1 (Zn s 41%, Br s 28% and Br p 18%) | 0.0014, 0.0032, 0.0026 | 0.0012 | 0.0026 | 0.0021 | weak |
| 3.074 | 1 | V11 (Eu f 99%) | C1 (Zn s 41%, Br s 28% and Br p 18%) | 0.0000, 0.0000, 0.0000 | 0.0000 | 0.0000 | 0.0000 | forbidden |
| 3.516 | 1 | V1+2 (Eu f 95%) | C2 (Zn s 37%, Br p 18%, Eu d 15% and Br d 10%) | 0.0006, 0.0044, 0.0006 | 0.0005 | 0.0041 | 0.0005 | weak |
| 3.554 | 1 | V3 (Eu f 97%) | C2 (Zn s 37%, Br p 18%, Eu d 15% and Br d 10%) | 0.0002, 0.0003, 0.0217 | 0.0002 | 0.0003 | 0.0203 | weak |
| 3.574 | 1 | V4 (Eu f 98%) | C2 (Zn s 37%, Br p 18%, Eu d 15% and Br d 10%) | 0.0000, 0.0000, 0.0000 | 0.0000 | 0.0000 | 0.0000 | forbidden |

The lowest transition, at Γ, goes from Eu f 95% to Zn s 41%, Br s 28% and Br p 18%. It is weak, with f = 0.004 along z. None of the transitions listed is allowed.

#### The spectrum

These are rows of VASP's imaginary part, every 0.1 eV and then every 0.5, on the 3×2×2 mesh, from just under the gap, before any shift.

```
  frequency dependent IMAGINARY DIELECTRIC FUNCTION (independent particle, no local field effects) density-density
     E(ev)      X         Y         Z
    2.700000    0.000000    0.000000    0.000000
    2.800000    0.000000    0.000000    0.000000
    2.900000    0.000000    0.000000    0.000000
    3.000000    0.000012    0.000008    0.000007
    3.100000    0.000667    0.000435    0.000840
    3.200000    0.007557    0.005652    0.016770
    3.300000    0.025434    0.024937    0.062392
    3.400000    0.037673    0.050429    0.086398
    3.500000    0.036748    0.063654    0.107625
    3.600000    0.046404    0.069860    0.115701
    3.700000    0.067750    0.079477    0.110202
    3.800000    0.108537    0.110573    0.175208
    3.900000    0.167513    0.176994    0.226916
    4.000000    0.168241    0.151411    0.160807
    4.100000    0.208317    0.166440    0.176850
    4.200000    0.357260    0.293234    0.346595
    4.300000    0.409247    0.373637    0.404154
    4.400000    0.407016    0.408782    0.353135
    4.500000    0.392878    0.392110    0.326888
    4.600000    0.444044    0.295737    0.361442
    4.700000    0.702416    0.323117    0.607943
    4.800000    0.817768    0.517862    0.886743
    4.900000    0.940842    0.900750    1.003828
    5.000000    1.043577    1.386855    1.465211
    5.100000    0.841948    1.626254    1.523814
    5.200000    0.782017    1.554248    1.410201
    5.300000    0.937261    1.300769    1.677871
    5.400000    1.142615    1.096343    2.097109
    5.500000    1.591331    1.396021    2.356190
    5.600000    2.075657    1.895420    2.557498
    5.700000    2.234484    2.328995    2.704760
    5.800000    2.502673    2.826057    2.787969
    5.900000    2.909509    2.872408    2.877544
    6.000000    2.922387    2.687731    3.003353
    6.100000    2.960145    2.874970    3.232316
    6.200000    3.106688    3.024692    3.437051
    6.300000    3.260695    3.197105    3.539383
    6.400000    3.498764    3.361032    3.635522
    6.500000    3.836129    3.483777    3.697856
    6.600000    4.553080    4.154694    4.084073
    6.700000    4.922116    4.846771    4.510457
    6.800000    5.142526    5.356156    4.870500
    6.900000    5.178734    5.640015    5.220987
    7.000000    5.279552    6.035365    5.563769
    7.100000    5.397643    6.133525    5.676804
    7.200000    5.403346    6.440348    5.401878
    7.300000    5.632022    6.645522    5.314922
    7.400000    5.673115    6.355730    5.586546
    7.500000    5.621047    6.437255    5.590792
    7.600000    5.586180    6.351351    5.631425
    7.700000    5.331741    6.136152    5.672947
    7.800000    5.107354    6.111121    5.373990
    7.900000    5.205238    5.827696    4.951822
    8.000000    5.314780    5.350587    4.739336
    8.100000    5.339574    5.045822    4.593482
    8.200000    4.950714    4.762314    4.505398
    8.300000    4.607088    4.653233    4.489870
    8.400000    4.594498    4.859219    4.537849
    8.500000    4.567194    4.884285    4.447237
    8.600000    4.567001    4.589327    4.191864
    8.700000    4.469830    4.256297    4.115090
    8.800000    4.199296    4.220305    4.201032
    8.900000    4.158221    4.111930    4.197744
    9.000000    4.136949    3.849013    4.064710
    9.100000    3.941822    3.714264    3.932403
    9.200000    3.781533    3.660248    3.872960
    9.300000    3.674010    3.605299    3.889751
    9.400000    3.543875    3.555532    3.915100
    9.500000    3.554695    3.506063    3.921570
    9.600000    3.422679    3.364190    3.637896
    9.700000    3.349117    3.349283    3.429402
    9.800000    3.276424    3.330679    3.247697
    9.900000    3.322690    3.200262    3.123678
   10.000000    3.358493    3.277885    3.070191
   10.100000    3.166322    3.413823    3.032423
   10.200000    3.040177    3.206164    2.971916
   10.300000    3.008410    3.017701    2.955121
   10.400000    3.055825    2.995832    2.861719
   10.500000    2.976371    2.982936    2.797332
   10.600000    2.839873    3.039090    2.721278
   10.700000    2.710604    3.079615    2.675004
   10.800000    2.675646    2.935541    2.675682
   10.900000    2.628530    2.663375    2.560202
   11.000000    2.620101    2.539438    2.394711
   11.100000    2.701552    2.385012    2.333153
   11.200000    2.698657    2.308748    2.359152
   11.300000    2.687329    2.229785    2.377860
   11.400000    2.717472    2.173818    2.359965
   11.500000    2.575947    2.134635    2.346813
   11.600000    2.448522    2.059980    2.292357
   11.700000    2.304293    2.001359    2.270600
   11.800000    2.248794    2.037506    2.276030
   11.900000    2.274530    2.146325    2.206998
   12.000000    2.303357    2.204559    2.170530
   12.100000    2.341311    2.157146    2.171253
   12.200000    2.309795    2.107127    2.182602
   12.300000    2.297891    2.097412    2.164287
   12.400000    2.222512    2.092037    2.206559
   12.500000    2.151336    2.049920    2.220257
   12.600000    2.080459    2.021750    2.126878
   12.700000    2.006668    1.939328    2.082649
   12.800000    1.967468    1.901463    2.038047
   12.900000    1.907869    1.881068    2.011327
   13.000000    1.794779    1.827327    1.940481
   13.500000    1.756203    1.672914    1.721512
   14.000000    1.463075    1.411610    1.497506
   14.500000    1.246986    1.395426    1.317573
   15.000000    1.167213    1.225405    1.124116
   15.500000    0.991047    0.996419    1.150200
   16.000000    0.971266    0.976545    1.018188
   16.500000    1.075719    1.020219    1.376707
   17.000000    1.618298    1.372354    1.589473
   17.500000    1.240143    1.364662    1.267466
   18.000000    1.321173    1.329429    1.453182
   18.500000    1.188756    1.190773    1.041701
   19.000000    0.941260    0.903538    0.909556
   19.500000    0.792324    0.741687    0.769833
   20.000000    0.632935    0.615223    0.600230
   20.500000    0.633565    0.626736    0.589609
   21.000000    0.513008    0.514871    0.528586
   21.500000    0.586116    0.662535    0.730591
   22.000000    0.634519    0.600368    0.584764
   22.500000    0.561544    0.460853    0.476274
   23.000000    0.597581    0.574243    0.593761
```

Every transition under 30 eV was moved up by the 0.032 eV that brings the gap to HSE06's, with its dipole kept, and ε₁ was found again. That takes the mean static permittivity from 3.63 to 3.62, with principal values from 3.58 to 3.64.

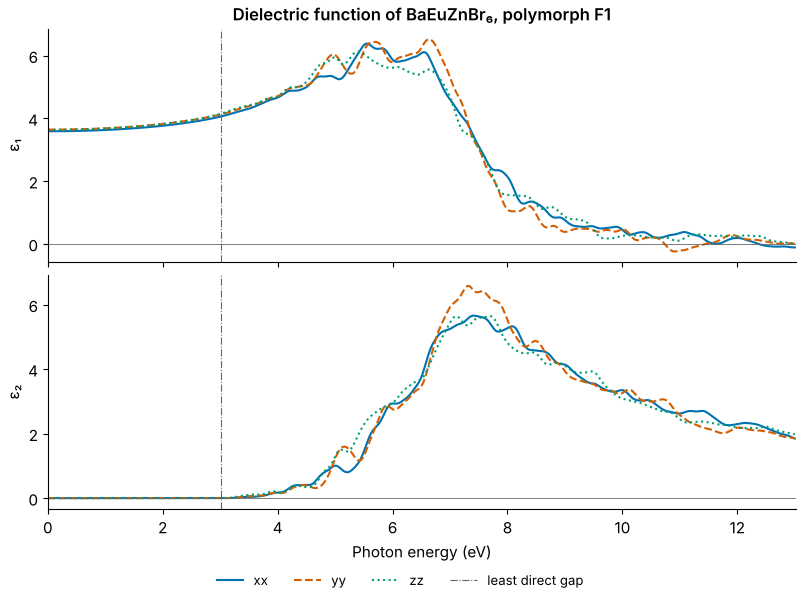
The real (top) and imaginary (bottom) diagonal parts of the dielectric tensor from independent transitions in r²SCAN+rVV10+U, moved up by 0.03 eV to HSE06's gap, smoothed by 0.05 eV.

The table gives the tensor that results, in the axes above, each value as a mean over 0.02 eV. The complex index is n + ik = √ε, the absorption coefficient is α = 4πk/λ, and the reflectance face on is |(√ε − 1)/(√ε + 1)|². In the table n, k and α are those of the mean of the tensor's diagonal, and R is the mean over its three principal polarisations.

| Energy (eV) | ε₁ xx | ε₁ yy | ε₁ zz | ε₁ xy | ε₁ xz | ε₁ yz | ε₂ xx | ε₂ yy | ε₂ zz | ε₂ xy | ε₂ xz | ε₂ yz | n | k | α (1/µm) | R (%) |
| --- | --- | --- | --- | --- | --- | --- | --- | --- | --- | --- | --- | --- | --- | --- | --- | --- |
| 0.0 | 3.59 | 3.64 | 3.63 | -0.01 | 0.02 | 0.00 | 0.00 | 0.00 | 0.00 | 0.00 | 0.00 | 0.00 | 1.902 | 0.000 | 0.00 | 9.7 |
| 0.5 | 3.60 | 3.65 | 3.64 | -0.01 | 0.02 | 0.00 | 0.00 | 0.00 | 0.00 | 0.00 | 0.00 | 0.00 | 1.905 | 0.000 | 0.00 | 9.7 |
| 1.0 | 3.63 | 3.68 | 3.67 | -0.01 | 0.02 | 0.00 | 0.00 | 0.00 | 0.00 | 0.00 | 0.00 | 0.00 | 1.913 | 0.000 | 0.00 | 9.8 |
| 1.5 | 3.68 | 3.74 | 3.73 | -0.01 | 0.02 | 0.00 | 0.00 | 0.00 | 0.00 | 0.00 | 0.00 | 0.00 | 1.928 | 0.000 | 0.00 | 10.0 |
| 2.0 | 3.76 | 3.82 | 3.82 | -0.01 | 0.02 | 0.00 | 0.00 | 0.00 | 0.00 | 0.00 | 0.00 | 0.00 | 1.949 | 0.000 | 0.00 | 10.4 |
| 2.1 | 3.78 | 3.84 | 3.84 | -0.01 | 0.02 | 0.00 | 0.00 | 0.00 | 0.00 | 0.00 | 0.00 | 0.00 | 1.955 | 0.000 | 0.00 | 10.4 |
| 2.2 | 3.80 | 3.86 | 3.86 | -0.01 | 0.02 | 0.00 | 0.00 | 0.00 | 0.00 | 0.00 | 0.00 | 0.00 | 1.960 | 0.000 | 0.00 | 10.5 |
| 2.3 | 3.83 | 3.89 | 3.89 | -0.01 | 0.02 | 0.00 | 0.00 | 0.00 | 0.00 | 0.00 | 0.00 | 0.00 | 1.966 | 0.000 | 0.00 | 10.6 |
| 2.4 | 3.85 | 3.91 | 3.91 | -0.01 | 0.02 | 0.00 | 0.00 | 0.00 | 0.00 | 0.00 | 0.00 | 0.00 | 1.973 | 0.000 | 0.00 | 10.7 |
| 2.5 | 3.88 | 3.94 | 3.94 | -0.01 | 0.02 | 0.00 | 0.00 | 0.00 | 0.00 | 0.00 | 0.00 | 0.00 | 1.980 | 0.000 | 0.00 | 10.8 |
| 2.6 | 3.91 | 3.97 | 3.98 | -0.01 | 0.02 | 0.00 | 0.00 | 0.00 | 0.00 | 0.00 | 0.00 | 0.00 | 1.988 | 0.000 | 0.00 | 10.9 |
| 2.7 | 3.94 | 4.00 | 4.01 | -0.01 | 0.02 | 0.00 | 0.00 | 0.00 | 0.00 | 0.00 | 0.00 | 0.00 | 1.996 | 0.000 | 0.00 | 11.1 |
| 2.8 | 3.97 | 4.04 | 4.05 | -0.01 | 0.02 | 0.00 | 0.00 | 0.00 | 0.00 | 0.00 | 0.00 | 0.00 | 2.005 | 0.000 | 0.00 | 11.2 |
| 2.9 | 4.01 | 4.08 | 4.09 | -0.01 | 0.02 | 0.00 | 0.00 | 0.00 | 0.00 | 0.00 | 0.00 | 0.00 | 2.015 | 0.000 | 0.00 | 11.3 |
| 3.0 | 4.05 | 4.12 | 4.14 | -0.01 | 0.02 | 0.00 | 0.00 | 0.00 | 0.00 | 0.00 | 0.00 | 0.00 | 2.025 | 0.000 | 0.00 | 11.5 |
| 3.1 | 4.10 | 4.17 | 4.19 | -0.01 | 0.02 | 0.00 | 0.00 | 0.00 | 0.00 | 0.00 | 0.00 | 0.00 | 2.037 | 0.000 | 0.00 | 11.7 |
| 3.2 | 4.15 | 4.22 | 4.26 | -0.01 | 0.02 | 0.00 | 0.00 | 0.00 | 0.01 | 0.00 | 0.00 | 0.00 | 2.052 | 0.001 | 0.04 | 11.9 |
| 3.3 | 4.21 | 4.28 | 4.33 | -0.01 | 0.02 | 0.00 | 0.02 | 0.02 | 0.05 | 0.00 | -0.01 | 0.00 | 2.067 | 0.007 | 0.23 | 12.1 |
| 3.4 | 4.25 | 4.34 | 4.37 | -0.01 | 0.02 | 0.01 | 0.04 | 0.04 | 0.08 | 0.00 | -0.01 | 0.00 | 2.078 | 0.013 | 0.44 | 12.3 |
| 3.5 | 4.30 | 4.38 | 4.41 | -0.01 | 0.02 | 0.00 | 0.04 | 0.06 | 0.10 | 0.00 | -0.01 | 0.00 | 2.089 | 0.016 | 0.56 | 12.4 |
| 3.6 | 4.37 | 4.44 | 4.45 | -0.01 | 0.03 | 0.00 | 0.04 | 0.07 | 0.12 | 0.00 | -0.01 | 0.00 | 2.102 | 0.018 | 0.65 | 12.6 |
| 3.7 | 4.45 | 4.51 | 4.52 | -0.01 | 0.03 | 0.00 | 0.06 | 0.08 | 0.10 | 0.00 | -0.01 | 0.00 | 2.119 | 0.019 | 0.71 | 12.9 |
| 3.8 | 4.54 | 4.59 | 4.62 | -0.02 | 0.02 | 0.00 | 0.09 | 0.09 | 0.15 | 0.00 | -0.01 | 0.00 | 2.141 | 0.026 | 0.99 | 13.2 |
| 3.9 | 4.61 | 4.67 | 4.66 | -0.02 | 0.03 | 0.00 | 0.15 | 0.16 | 0.22 | -0.01 | -0.01 | 0.00 | 2.155 | 0.042 | 1.64 | 13.4 |
| 4.0 | 4.65 | 4.69 | 4.67 | -0.01 | 0.03 | 0.00 | 0.17 | 0.17 | 0.19 | -0.01 | 0.00 | 0.00 | 2.161 | 0.041 | 1.65 | 13.5 |
| 4.1 | 4.77 | 4.82 | 4.84 | 0.00 | 0.02 | 0.00 | 0.18 | 0.15 | 0.15 | 0.00 | -0.01 | 0.00 | 2.193 | 0.037 | 1.52 | 14.0 |
| 4.2 | 4.89 | 4.96 | 5.00 | -0.02 | 0.02 | 0.00 | 0.31 | 0.25 | 0.29 | 0.00 | -0.01 | 0.01 | 2.225 | 0.064 | 2.71 | 14.5 |
| 4.3 | 4.87 | 4.98 | 4.98 | -0.01 | 0.02 | -0.01 | 0.41 | 0.36 | 0.41 | -0.01 | -0.01 | 0.01 | 2.225 | 0.088 | 3.83 | 14.5 |
| 4.4 | 4.91 | 5.02 | 5.01 | 0.00 | 0.01 | -0.01 | 0.40 | 0.39 | 0.37 | 0.00 | -0.02 | 0.00 | 2.233 | 0.087 | 3.87 | 14.6 |
| 4.5 | 4.98 | 5.04 | 5.15 | -0.02 | 0.00 | 0.00 | 0.41 | 0.41 | 0.34 | 0.01 | -0.03 | -0.01 | 2.250 | 0.086 | 3.92 | 14.9 |
| 4.6 | 5.17 | 5.14 | 5.38 | -0.03 | -0.03 | 0.00 | 0.41 | 0.32 | 0.34 | -0.02 | -0.09 | 0.01 | 2.288 | 0.078 | 3.61 | 15.4 |
| 4.7 | 5.35 | 5.41 | 5.67 | 0.01 | 0.10 | -0.07 | 0.62 | 0.30 | 0.52 | -0.03 | -0.19 | 0.00 | 2.342 | 0.103 | 4.89 | 16.2 |
| 4.8 | 5.32 | 5.72 | 5.76 | -0.01 | 0.25 | -0.04 | 0.80 | 0.44 | 0.84 | 0.01 | -0.04 | -0.17 | 2.371 | 0.147 | 7.14 | 16.7 |
| 4.9 | 5.37 | 6.00 | 5.82 | -0.02 | 0.11 | 0.23 | 0.88 | 0.75 | 0.93 | 0.01 | 0.09 | -0.11 | 2.399 | 0.178 | 8.82 | 17.2 |
| 5.0 | 5.30 | 6.06 | 6.00 | -0.05 | 0.07 | 0.19 | 1.05 | 1.24 | 1.31 | -0.01 | -0.01 | 0.17 | 2.418 | 0.248 | 12.57 | 17.6 |
| 5.1 | 5.21 | 5.79 | 5.72 | 0.00 | 0.16 | -0.03 | 0.91 | 1.59 | 1.55 | -0.04 | 0.03 | 0.19 | 2.378 | 0.284 | 14.67 | 17.2 |
| 5.2 | 5.46 | 5.49 | 5.74 | 0.00 | 0.05 | -0.09 | 0.77 | 1.60 | 1.41 | 0.01 | 0.13 | 0.08 | 2.374 | 0.266 | 14.01 | 17.1 |
| 5.3 | 5.79 | 5.38 | 6.04 | -0.04 | -0.04 | -0.08 | 0.87 | 1.39 | 1.55 | -0.01 | -0.03 | 0.03 | 2.409 | 0.264 | 14.18 | 17.6 |
| 5.4 | 6.05 | 5.64 | 6.15 | -0.01 | 0.17 | -0.09 | 1.06 | 1.12 | 1.96 | -0.01 | -0.15 | 0.01 | 2.455 | 0.281 | 15.40 | 18.3 |
| 5.5 | 6.37 | 6.18 | 6.05 | -0.06 | 0.32 | -0.09 | 1.41 | 1.26 | 2.28 | 0.02 | 0.11 | -0.08 | 2.512 | 0.329 | 18.31 | 19.3 |
| 5.6 | 6.37 | 6.43 | 5.90 | -0.11 | 0.12 | 0.02 | 1.96 | 1.77 | 2.52 | -0.07 | 0.30 | -0.12 | 2.530 | 0.412 | 23.38 | 19.9 |
| 5.7 | 6.19 | 6.44 | 5.78 | 0.00 | -0.10 | 0.09 | 2.19 | 2.18 | 2.65 | -0.15 | 0.25 | -0.03 | 2.520 | 0.464 | 26.80 | 20.1 |
| 5.8 | 6.24 | 6.37 | 5.68 | 0.10 | -0.20 | 0.03 | 2.39 | 2.67 | 2.78 | -0.03 | -0.02 | 0.02 | 2.523 | 0.517 | 30.42 | 20.4 |
| 5.9 | 6.17 | 5.90 | 5.61 | -0.02 | 0.04 | 0.06 | 2.81 | 2.94 | 2.87 | 0.03 | -0.17 | -0.02 | 2.495 | 0.576 | 34.44 | 20.5 |
| 6.0 | 5.82 | 5.75 | 5.60 | -0.03 | 0.22 | 0.09 | 2.96 | 2.71 | 2.95 | -0.05 | -0.02 | 0.06 | 2.462 | 0.584 | 35.49 | 20.1 |
| 6.1 | 5.80 | 5.94 | 5.66 | 0.02 | 0.16 | 0.00 | 2.92 | 2.78 | 3.13 | -0.03 | 0.20 | 0.14 | 2.480 | 0.593 | 36.65 | 20.4 |
| 6.2 | 5.83 | 5.96 | 5.55 | -0.01 | -0.02 | -0.12 | 3.05 | 2.98 | 3.38 | 0.00 | 0.22 | 0.06 | 2.486 | 0.631 | 39.64 | 20.8 |
| 6.3 | 5.91 | 6.05 | 5.47 | -0.07 | -0.12 | -0.07 | 3.19 | 3.12 | 3.48 | -0.05 | 0.13 | -0.05 | 2.497 | 0.653 | 41.69 | 21.1 |
| 6.4 | 5.95 | 6.05 | 5.38 | 0.01 | -0.13 | 0.00 | 3.45 | 3.35 | 3.62 | -0.12 | 0.07 | -0.02 | 2.505 | 0.694 | 45.00 | 21.5 |
| 6.5 | 6.09 | 6.21 | 5.41 | 0.02 | -0.20 | -0.03 | 3.69 | 3.40 | 3.66 | -0.05 | -0.03 | -0.01 | 2.531 | 0.708 | 46.67 | 22.0 |
| 6.6 | 6.11 | 6.55 | 5.57 | 0.04 | -0.14 | 0.01 | 4.34 | 3.92 | 3.94 | -0.10 | -0.18 | -0.01 | 2.588 | 0.786 | 52.57 | 23.3 |
| 6.7 | 5.68 | 6.48 | 5.51 | 0.01 | -0.02 | -0.03 | 4.81 | 4.61 | 4.39 | 0.03 | -0.29 | 0.04 | 2.585 | 0.890 | 60.46 | 24.2 |
| 6.8 | 5.29 | 6.14 | 5.32 | -0.08 | 0.18 | -0.08 | 5.07 | 5.22 | 4.76 | -0.22 | -0.27 | -0.03 | 2.559 | 0.981 | 67.58 | 24.9 |
| 6.9 | 4.86 | 5.74 | 5.05 | 0.25 | 0.26 | -0.02 | 5.20 | 5.56 | 5.11 | -0.14 | -0.14 | -0.08 | 2.515 | 1.052 | 73.54 | 25.3 |
| 7.0 | 4.59 | 5.31 | 4.71 | 0.10 | 0.29 | 0.02 | 5.23 | 5.97 | 5.45 | 0.03 | -0.12 | -0.08 | 2.475 | 1.121 | 79.52 | 25.7 |
| 7.1 | 4.35 | 4.83 | 4.13 | 0.15 | 0.40 | 0.08 | 5.36 | 6.08 | 5.70 | -0.07 | -0.01 | -0.06 | 2.416 | 1.183 | 85.10 | 26.1 |
| 7.2 | 4.06 | 4.54 | 3.60 | 0.18 | 0.34 | 0.08 | 5.41 | 6.30 | 5.51 | 0.12 | 0.17 | 0.00 | 2.356 | 1.218 | 88.90 | 26.1 |
| 7.3 | 3.87 | 3.94 | 3.49 | -0.01 | 0.25 | 0.09 | 5.55 | 6.65 | 5.30 | 0.10 | 0.14 | 0.03 | 2.315 | 1.260 | 93.26 | 26.3 |
| 7.4 | 3.45 | 3.27 | 3.44 | 0.02 | 0.32 | 0.05 | 5.68 | 6.44 | 5.49 | -0.02 | 0.19 | 0.10 | 2.254 | 1.302 | 97.65 | 26.6 |
| 7.5 | 3.11 | 3.09 | 3.02 | 0.10 | 0.25 | -0.04 | 5.63 | 6.37 | 5.61 | -0.01 | 0.38 | 0.08 | 2.202 | 1.332 | 101.29 | 26.7 |
| 7.6 | 2.78 | 2.55 | 2.77 | 0.12 | 0.05 | -0.04 | 5.60 | 6.43 | 5.59 | 0.08 | 0.33 | 0.00 | 2.141 | 1.372 | 105.70 | 27.1 |
| 7.7 | 2.41 | 2.19 | 2.37 | 0.09 | 0.08 | -0.01 | 5.43 | 6.15 | 5.68 | 0.11 | 0.28 | 0.00 | 2.065 | 1.393 | 108.73 | 27.1 |
| 7.8 | 2.33 | 1.92 | 1.85 | 0.02 | 0.00 | -0.02 | 5.13 | 6.13 | 5.50 | 0.17 | 0.30 | 0.00 | 1.998 | 1.399 | 110.56 | 26.9 |
| 7.9 | 2.33 | 1.41 | 1.58 | -0.08 | -0.02 | 0.03 | 5.19 | 5.98 | 5.08 | 0.10 | 0.20 | -0.06 | 1.934 | 1.401 | 112.20 | 26.9 |
| 8.0 | 2.16 | 1.04 | 1.56 | 0.00 | 0.08 | 0.10 | 5.26 | 5.50 | 4.80 | 0.04 | 0.19 | 0.05 | 1.872 | 1.385 | 112.32 | 26.4 |
| 8.1 | 1.81 | 1.04 | 1.54 | -0.04 | 0.06 | 0.00 | 5.37 | 5.11 | 4.64 | 0.11 | 0.31 | 0.10 | 1.832 | 1.375 | 112.89 | 26.1 |
| 8.2 | 1.33 | 1.01 | 1.54 | -0.05 | -0.06 | -0.01 | 5.12 | 4.87 | 4.53 | 0.05 | 0.32 | 0.07 | 1.776 | 1.363 | 113.26 | 25.7 |
| 8.3 | 1.26 | 1.15 | 1.53 | -0.06 | -0.07 | -0.06 | 4.68 | 4.65 | 4.47 | 0.12 | 0.22 | 0.09 | 1.746 | 1.318 | 110.89 | 24.7 |
| 8.4 | 1.37 | 1.24 | 1.47 | -0.15 | -0.04 | -0.11 | 4.58 | 4.79 | 4.52 | 0.05 | 0.27 | 0.05 | 1.758 | 1.316 | 112.04 | 24.7 |
| 8.5 | 1.29 | 0.94 | 1.25 | -0.14 | -0.09 | -0.12 | 4.58 | 4.91 | 4.51 | -0.02 | 0.26 | -0.03 | 1.728 | 1.350 | 116.33 | 25.4 |
| 8.6 | 1.19 | 0.59 | 1.08 | -0.12 | -0.10 | -0.05 | 4.56 | 4.71 | 4.28 | -0.07 | 0.27 | -0.06 | 1.669 | 1.353 | 117.91 | 25.5 |
| 8.7 | 0.99 | 0.49 | 1.17 | -0.07 | -0.14 | -0.05 | 4.52 | 4.34 | 4.11 | -0.10 | 0.31 | -0.06 | 1.627 | 1.328 | 117.11 | 24.9 |
| 8.8 | 0.81 | 0.61 | 1.17 | -0.03 | -0.30 | 0.02 | 4.29 | 4.21 | 4.19 | -0.14 | 0.29 | -0.06 | 1.609 | 1.314 | 117.20 | 24.6 |
| 8.9 | 0.86 | 0.46 | 1.03 | 0.07 | -0.32 | 0.00 | 4.14 | 4.19 | 4.20 | -0.11 | 0.11 | -0.03 | 1.586 | 1.317 | 118.78 | 24.8 |
| 9.0 | 0.76 | 0.36 | 0.85 | 0.06 | -0.21 | 0.04 | 4.16 | 3.92 | 4.12 | -0.04 | 0.06 | -0.01 | 1.545 | 1.316 | 120.06 | 24.8 |
| 9.1 | 0.59 | 0.43 | 0.79 | 0.07 | -0.19 | -0.02 | 4.01 | 3.74 | 3.96 | -0.02 | 0.11 | 0.05 | 1.509 | 1.294 | 119.32 | 24.3 |
| 9.2 | 0.56 | 0.49 | 0.78 | 0.06 | -0.23 | -0.07 | 3.83 | 3.67 | 3.88 | 0.03 | 0.08 | -0.03 | 1.492 | 1.271 | 118.49 | 23.8 |
| 9.3 | 0.54 | 0.48 | 0.75 | 0.02 | -0.20 | 0.01 | 3.71 | 3.63 | 3.89 | 0.06 | 0.05 | -0.05 | 1.480 | 1.265 | 119.25 | 23.7 |
| 9.4 | 0.55 | 0.48 | 0.68 | -0.02 | -0.21 | -0.02 | 3.57 | 3.56 | 3.90 | 0.05 | 0.06 | 0.00 | 1.464 | 1.255 | 119.59 | 23.4 |
| 9.5 | 0.57 | 0.42 | 0.46 | -0.06 | -0.22 | -0.03 | 3.56 | 3.55 | 3.95 | 0.05 | 0.02 | -0.06 | 1.450 | 1.272 | 122.49 | 23.9 |
| 9.6 | 0.47 | 0.37 | 0.19 | -0.08 | -0.21 | 0.03 | 3.47 | 3.39 | 3.72 | -0.02 | -0.02 | -0.06 | 1.394 | 1.265 | 123.08 | 24.0 |
| 9.7 | 0.50 | 0.45 | 0.17 | -0.08 | -0.17 | 0.05 | 3.36 | 3.33 | 3.48 | -0.07 | -0.06 | -0.02 | 1.376 | 1.232 | 121.08 | 23.2 |
| 9.8 | 0.51 | 0.42 | 0.16 | -0.01 | -0.11 | 0.02 | 3.30 | 3.36 | 3.31 | -0.13 | -0.04 | 0.03 | 1.361 | 1.220 | 121.19 | 23.0 |
| 9.9 | 0.56 | 0.37 | 0.20 | 0.06 | -0.12 | -0.02 | 3.30 | 3.24 | 3.17 | -0.10 | 0.00 | 0.00 | 1.348 | 1.200 | 120.41 | 22.5 |
| 10.0 | 0.46 | 0.49 | 0.25 | 0.11 | -0.14 | -0.01 | 3.37 | 3.23 | 3.08 | -0.06 | -0.01 | -0.01 | 1.352 | 1.195 | 121.12 | 22.3 |
| 10.1 | 0.27 | 0.38 | 0.28 | 0.11 | -0.15 | -0.02 | 3.24 | 3.40 | 3.04 | 0.02 | -0.02 | -0.05 | 1.332 | 1.211 | 123.95 | 22.9 |
| 10.2 | 0.32 | 0.12 | 0.27 | 0.06 | -0.11 | 0.03 | 3.05 | 3.29 | 2.99 | 0.07 | -0.07 | -0.05 | 1.294 | 1.201 | 124.12 | 22.8 |
| 10.3 | 0.36 | 0.12 | 0.27 | 0.00 | -0.05 | 0.04 | 3.02 | 3.05 | 2.96 | 0.05 | -0.03 | -0.02 | 1.279 | 1.177 | 122.91 | 22.3 |
| 10.4 | 0.38 | 0.20 | 0.21 | 0.01 | -0.07 | 0.04 | 3.04 | 2.99 | 2.90 | 0.01 | 0.03 | -0.01 | 1.274 | 1.167 | 123.05 | 22.0 |
| 10.5 | 0.24 | 0.20 | 0.21 | 0.01 | -0.09 | 0.03 | 3.03 | 2.99 | 2.82 | 0.04 | 0.03 | -0.01 | 1.259 | 1.170 | 124.56 | 22.2 |
| 10.6 | 0.19 | 0.20 | 0.19 | -0.03 | -0.13 | 0.05 | 2.87 | 3.01 | 2.76 | 0.00 | 0.06 | 0.00 | 1.240 | 1.161 | 124.69 | 22.1 |
| 10.7 | 0.20 | 0.08 | 0.21 | 0.02 | -0.19 | 0.04 | 2.75 | 3.09 | 2.68 | -0.03 | 0.02 | 0.04 | 1.225 | 1.158 | 125.60 | 22.1 |
| 10.8 | 0.27 | -0.16 | 0.19 | 0.06 | -0.18 | 0.01 | 2.68 | 3.00 | 2.69 | 0.03 | -0.03 | 0.04 | 1.203 | 1.159 | 126.91 | 22.4 |
| 10.9 | 0.29 | -0.27 | 0.10 | 0.00 | -0.15 | -0.02 | 2.65 | 2.74 | 2.60 | 0.08 | -0.05 | 0.02 | 1.163 | 1.146 | 126.61 | 22.5 |
| 11.0 | 0.35 | -0.21 | 0.09 | -0.06 | -0.16 | 0.01 | 2.61 | 2.57 | 2.44 | 0.05 | -0.05 | -0.03 | 1.144 | 1.110 | 123.77 | 21.7 |
| 11.1 | 0.39 | -0.21 | 0.21 | -0.07 | -0.15 | 0.06 | 2.68 | 2.44 | 2.33 | -0.02 | -0.05 | 0.01 | 1.143 | 1.085 | 122.12 | 21.0 |
| 11.2 | 0.30 | -0.12 | 0.29 | -0.01 | -0.17 | 0.03 | 2.71 | 2.32 | 2.35 | -0.05 | -0.06 | 0.05 | 1.145 | 1.075 | 122.02 | 20.6 |
| 11.3 | 0.27 | -0.09 | 0.31 | 0.01 | -0.20 | -0.02 | 2.67 | 2.26 | 2.37 | 0.00 | -0.09 | 0.06 | 1.141 | 1.067 | 122.18 | 20.5 |
| 11.4 | 0.19 | -0.02 | 0.28 | -0.03 | -0.18 | -0.03 | 2.73 | 2.18 | 2.37 | -0.01 | -0.17 | -0.01 | 1.136 | 1.069 | 123.50 | 20.5 |
| 11.5 | 0.04 | 0.02 | 0.27 | -0.01 | -0.11 | 0.02 | 2.62 | 2.15 | 2.35 | -0.04 | -0.18 | 0.02 | 1.115 | 1.065 | 124.18 | 20.5 |
| 11.6 | 0.00 | 0.04 | 0.24 | 0.02 | -0.09 | -0.03 | 2.49 | 2.09 | 2.31 | -0.02 | -0.16 | 0.05 | 1.094 | 1.050 | 123.44 | 20.3 |
| 11.7 | 0.00 | 0.12 | 0.26 | 0.01 | -0.10 | -0.05 | 2.35 | 2.01 | 2.27 | -0.01 | -0.17 | 0.00 | 1.082 | 1.022 | 121.21 | 19.6 |
| 11.8 | 0.10 | 0.24 | 0.25 | 0.01 | -0.08 | -0.02 | 2.25 | 2.02 | 2.28 | -0.01 | -0.20 | -0.02 | 1.092 | 0.999 | 119.52 | 18.8 |
| 11.9 | 0.17 | 0.30 | 0.21 | 0.00 | -0.02 | 0.00 | 2.26 | 2.11 | 2.23 | -0.01 | -0.24 | 0.00 | 1.105 | 0.996 | 120.14 | 18.5 |
| 12.0 | 0.19 | 0.24 | 0.23 | 0.02 | 0.06 | -0.03 | 2.29 | 2.20 | 2.18 | -0.02 | -0.19 | 0.01 | 1.108 | 1.003 | 122.02 | 18.6 |
| 12.1 | 0.16 | 0.15 | 0.27 | 0.02 | 0.06 | -0.02 | 2.34 | 2.17 | 2.16 | 0.00 | -0.14 | -0.04 | 1.102 | 1.010 | 123.82 | 18.9 |
| 12.2 | 0.09 | 0.13 | 0.26 | -0.02 | 0.06 | 0.05 | 2.32 | 2.12 | 2.19 | -0.01 | -0.12 | -0.04 | 1.091 | 1.014 | 125.34 | 19.2 |
| 12.3 | 0.04 | 0.13 | 0.24 | 0.02 | 0.04 | 0.04 | 2.31 | 2.10 | 2.17 | -0.07 | -0.10 | 0.04 | 1.080 | 1.014 | 126.41 | 19.3 |
| 12.4 | -0.03 | 0.11 | 0.25 | 0.09 | 0.04 | -0.02 | 2.25 | 2.10 | 2.19 | -0.03 | -0.13 | 0.05 | 1.070 | 1.018 | 127.89 | 19.5 |
| 12.5 | -0.07 | 0.07 | 0.17 | 0.08 | 0.10 | -0.05 | 2.18 | 2.06 | 2.23 | 0.04 | -0.13 | 0.02 | 1.052 | 1.025 | 129.85 | 20.0 |
| 12.6 | -0.09 | 0.04 | 0.08 | 0.02 | 0.13 | -0.04 | 2.10 | 2.04 | 2.15 | 0.06 | -0.07 | -0.03 | 1.027 | 1.021 | 130.45 | 20.3 |
| 12.7 | -0.10 | -0.01 | 0.07 | -0.01 | 0.11 | -0.02 | 2.03 | 1.97 | 2.09 | 0.04 | -0.02 | -0.01 | 1.005 | 1.010 | 130.02 | 20.3 |
| 12.8 | -0.08 | 0.02 | 0.05 | -0.01 | 0.09 | -0.03 | 1.97 | 1.90 | 2.05 | 0.01 | 0.00 | -0.03 | 0.993 | 0.995 | 129.06 | 20.0 |
| 12.9 | -0.11 | 0.02 | 0.03 | 0.03 | 0.04 | 0.00 | 1.94 | 1.89 | 2.02 | -0.02 | 0.00 | -0.03 | 0.983 | 0.992 | 129.73 | 20.1 |
| 13.0 | -0.11 | 0.00 | -0.01 | 0.05 | 0.03 | -0.01 | 1.82 | 1.84 | 1.97 | 0.04 | -0.03 | -0.02 | 0.959 | 0.980 | 129.11 | 20.1 |
| 13.5 | -0.08 | 0.00 | -0.10 | -0.04 | 0.00 | -0.02 | 1.79 | 1.68 | 1.75 | -0.01 | 0.03 | -0.01 | 0.917 | 0.948 | 129.77 | 19.8 |
| 14.0 | -0.08 | -0.05 | -0.01 | 0.01 | 0.06 | 0.02 | 1.48 | 1.44 | 1.51 | 0.01 | -0.01 | 0.01 | 0.846 | 0.873 | 123.90 | 18.9 |
| 14.5 | 0.00 | 0.14 | 0.05 | -0.01 | -0.01 | 0.01 | 1.25 | 1.39 | 1.33 | 0.01 | 0.04 | 0.04 | 0.834 | 0.794 | 116.68 | 16.5 |
| 15.0 | 0.07 | 0.01 | 0.14 | 0.00 | -0.03 | -0.01 | 1.18 | 1.26 | 1.14 | -0.03 | -0.01 | -0.01 | 0.795 | 0.749 | 113.91 | 15.9 |
| 15.5 | 0.25 | 0.21 | 0.32 | 0.01 | -0.06 | -0.03 | 1.00 | 1.00 | 1.14 | 0.03 | -0.05 | 0.04 | 0.818 | 0.639 | 100.32 | 12.0 |
| 16.0 | 0.48 | 0.38 | 0.42 | -0.03 | -0.02 | 0.01 | 0.96 | 0.98 | 1.02 | 0.01 | -0.05 | -0.04 | 0.866 | 0.568 | 92.18 | 9.0 |
| 16.5 | 0.69 | 0.52 | 0.79 | 0.02 | 0.00 | 0.00 | 1.06 | 1.03 | 1.32 | -0.04 | -0.03 | 0.01 | 0.997 | 0.571 | 95.42 | 7.7 |
| 17.0 | 0.57 | 0.63 | 0.37 | 0.02 | 0.03 | 0.00 | 1.59 | 1.34 | 1.61 | 0.00 | 0.02 | 0.07 | 1.030 | 0.733 | 126.34 | 11.6 |
| 17.5 | 0.04 | 0.32 | 0.16 | 0.00 | 0.05 | -0.09 | 1.29 | 1.35 | 1.29 | 0.02 | -0.04 | -0.03 | 0.864 | 0.758 | 134.43 | 14.8 |
| 18.0 | 0.18 | 0.17 | 0.09 | -0.02 | 0.05 | 0.01 | 1.34 | 1.32 | 1.46 | 0.02 | 0.04 | -0.05 | 0.874 | 0.785 | 143.20 | 15.3 |
| 18.5 | -0.04 | -0.08 | -0.07 | -0.05 | 0.02 | 0.04 | 1.20 | 1.22 | 1.05 | 0.00 | 0.01 | 0.01 | 0.739 | 0.781 | 146.47 | 18.7 |
| 19.0 | -0.01 | -0.11 | -0.05 | 0.00 | 0.04 | 0.00 | 0.95 | 0.92 | 0.92 | -0.02 | 0.01 | 0.02 | 0.662 | 0.703 | 135.32 | 18.7 |
| 19.5 | -0.04 | 0.01 | -0.02 | -0.01 | 0.02 | 0.02 | 0.80 | 0.75 | 0.78 | -0.01 | 0.03 | 0.00 | 0.617 | 0.630 | 124.47 | 18.1 |
| 20.0 | 0.11 | 0.11 | 0.09 | 0.00 | -0.04 | 0.00 | 0.63 | 0.62 | 0.60 | 0.02 | 0.01 | 0.01 | 0.605 | 0.511 | 103.60 | 14.7 |
| 20.5 | 0.18 | 0.21 | 0.19 | 0.00 | 0.00 | -0.02 | 0.64 | 0.62 | 0.59 | 0.00 | -0.05 | 0.00 | 0.649 | 0.475 | 98.61 | 11.9 |
| 21.0 | 0.25 | 0.30 | 0.33 | 0.01 | 0.02 | 0.00 | 0.51 | 0.51 | 0.52 | 0.00 | 0.01 | 0.00 | 0.665 | 0.388 | 82.60 | 9.0 |
| 21.5 | 0.44 | 0.45 | 0.35 | 0.00 | 0.00 | -0.02 | 0.56 | 0.63 | 0.73 | 0.03 | 0.00 | -0.02 | 0.766 | 0.419 | 91.36 | 7.0 |
| 22.0 | 0.27 | 0.20 | 0.23 | 0.01 | 0.02 | 0.01 | 0.65 | 0.62 | 0.59 | 0.00 | -0.02 | 0.00 | 0.668 | 0.463 | 103.17 | 10.8 |
| 22.5 | 0.38 | 0.36 | 0.42 | 0.01 | 0.00 | 0.00 | 0.56 | 0.45 | 0.46 | 0.01 | -0.02 | 0.01 | 0.712 | 0.344 | 78.51 | 6.6 |
| 23.0 | 0.46 | 0.47 | 0.53 | -0.02 | 0.00 | -0.01 | 0.58 | 0.56 | 0.58 | -0.01 | 0.01 | 0.00 | 0.786 | 0.364 | 84.84 | 5.4 |

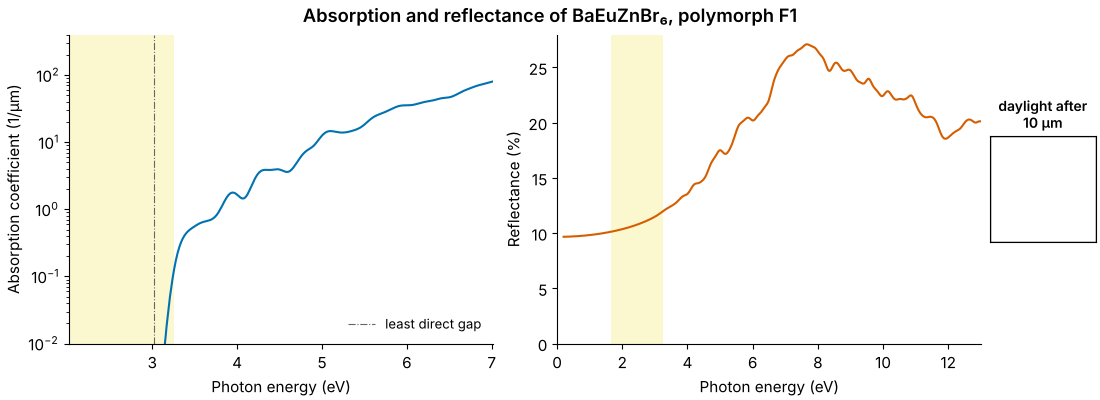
The absorption coefficient of the mean permittivity (left), and the reflectance face on as a mean over polarisations, smoothed by 0.05 eV (middle), moved up by 0.03 eV to HSE06's gap. Yellow marks the visible range. The square is the colour of daylight after 10 µm of the crystal, with no loss to reflection.

Daylight that has passed 10 µm of the crystal has the CIELAB coordinates L* 100, a* 0, b* 0, which is colourless. With no shift it has L* 100, a* 0, b* 0, which is colourless. Daylight and the eye are the CIE's standards, D65 and the observer of 1931. Excitons, which are left out, absorb below the gap, and so could colour it.

These are the most prominent peaks of the mean ε₂ between bands below 13 eV, after smoothing by 0.1 eV. The shares are those of the transitions within 0.25 eV of each, by the shells on which they start and end.

| Energy (eV) | ε₂ | Largest shares |
| --- | --- | --- |
| 7.48 | 5.86 | Br p → Ba d 25%, Br p → Eu d 25% and Br p → Br p 14% |

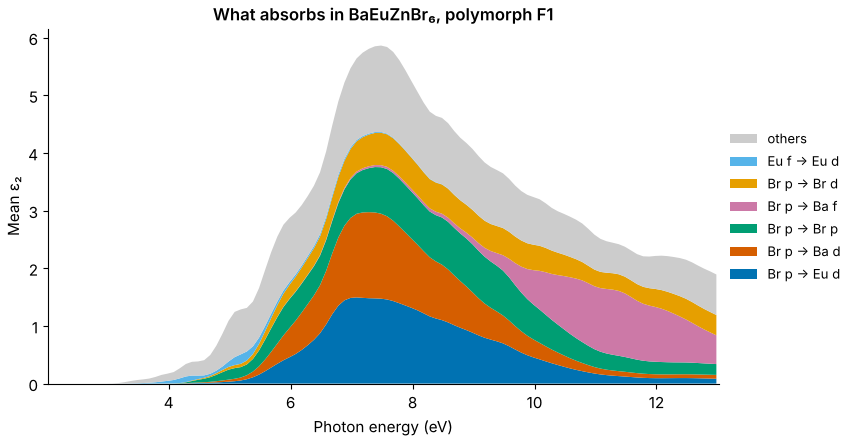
The mean ε₂, moved up by 0.03 eV to HSE06's gap, smoothed by 0.1 eV and split by the shells on which its transitions start and end. The shares are those at the coarser mesh's points, by the states' weights in the atoms' spheres.

#### Energy loss and films

A fast electron loses energy in proportion to −Im(1/ε), which peaks at a plasmon, where ε₁ passes through zero. A peak at which ε₁ stays far from zero comes from transitions between bands, and the main plasmon can lie above the range shown. Local fields, which are left out, move such peaks, and transitions above 30 eV count here only by their static part.

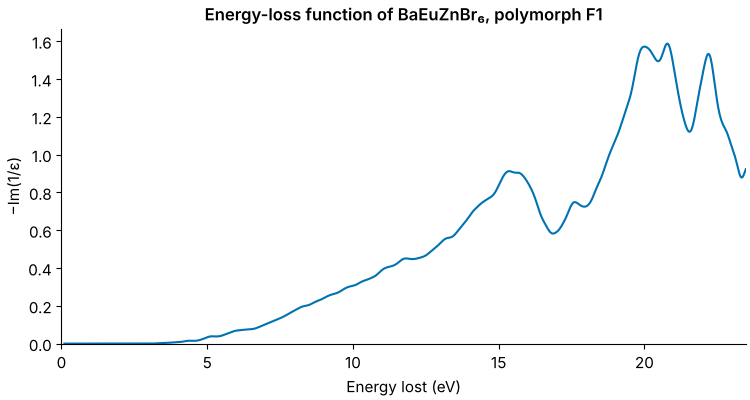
The loss function of the mean permittivity, as fast electrons would see it at small angles, moved up by 0.03 eV to HSE06's gap, smoothed by 0.1 eV.

| Peak (eV) | −Im(1/ε) | ε₁ there | ε₂ there |
| --- | --- | --- | --- |
| 15.36 | 0.91 | 0.20 | 1.05 |
| 20.78 | 1.59 | 0.20 | 0.54 |
| 22.20 | 1.53 | 0.24 | 0.52 |

A free-standing film of thickness d passes the share |(1 − r²) e^(iδ) / (1 − r² e^(2iδ))|² of the light, with r = (√ε − 1)/(√ε + 1) and δ = 2π √ε d/λ. The table gives it in %, for the mean permittivity.

| Wavelength (nm) | 50 nm | 200 nm | 1000 nm |
| --- | --- | --- | --- |
| 193 | 6.6 | 0.0 | 0.0 |
| 248 | 44.6 | 5.7 | 0.0 |
| 355 | 61.3 | 59.7 | 44.7 |
| 405 | 62.8 | 100.0 | 99.2 |
| 486 | 66.5 | 68.6 | 88.2 |
| 589 | 72.0 | 72.3 | 70.0 |
| 656 | 75.3 | 86.6 | 97.4 |
| 1064 | 87.7 | 77.6 | 69.6 |
| 1550 | 93.6 | 67.6 | 67.9 |
| 2500 | 97.4 | 75.9 | 67.9 |

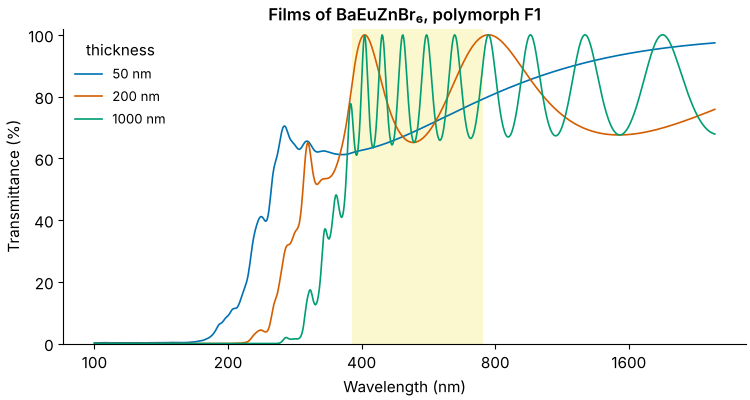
The transmittance of free-standing films of fine grains, with their interference fringes, moved up by 0.03 eV to HSE06's gap. Yellow marks the visible range.

#### Refractive index

Under the gap the principal indices are the roots of the tensor's eigenvalues, and the birefringence is the greatest less the least. The lattice's part, which lowers the index in the infrared, is left out.

| Wavelength (nm) | Least | Middle | Greatest | Mean | Birefringence |
| --- | --- | --- | --- | --- | --- |
| 486 | 1.971 | 1.989 | 1.991 | 1.984 | 0.020 |
| 589 | 1.943 | 1.960 | 1.961 | 1.955 | 0.019 |
| 656 | 1.932 | 1.949 | 1.950 | 1.944 | 0.018 |
| 1064 | 1.906 | 1.922 | 1.923 | 1.917 | 0.017 |
| 1550 | 1.898 | 1.914 | 1.915 | 1.909 | 0.016 |
| 2500 | 1.894 | 1.910 | 1.910 | 1.905 | 0.016 |
| 5000 | 1.892 | 1.908 | 1.908 | 1.903 | 0.016 |

The Abbe number is (n₅₈₉ − 1)/(n₄₈₆ − n₆₅₆) = 0.9548/0.04023 = 24. Infrared phonons and excitons, which are missing, would both lower it.

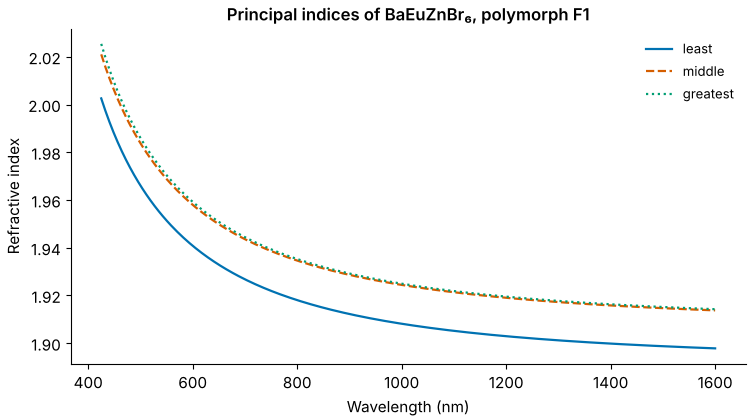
The three principal refractive indices where the crystal doesn't absorb by direct transitions, moved up by 0.03 eV to HSE06's gap. The lattice's part is left out.

Up to 2.26 eV the mean permittivity fits Sellmeier's form n² = 1.9601 + 1.6577 λ²/(λ² − 0.03791), with λ in µm, and misses by 4.0e-05 as a root mean square. From it come the group index, n − λ dn/dλ, and the dispersion of the group velocity, λ³/(2πc²) d²n/dλ². The lattice's part, which turns the dispersion negative in the infrared, is left out.

| Wavelength (nm) | Index | Group index | Dispersion (fs²/mm) |
| --- | --- | --- | --- |
| 589 | 1.955 | 2.072 | 418 |
| 656 | 1.944 | 2.034 | 351 |
| 1064 | 1.917 | 1.948 | 182 |
| 1550 | 1.909 | 1.923 | 119 |
| 2500 | 1.905 | 1.910 | 71 |

#### As a solar absorber

A film of thickness d with a mirror behind it absorbs the share 1 − exp(−2αd) of each energy in the standard spectrum AM1.5G (ASTM G173, 1000 W/m²), which gives its short-circuit current J. Its dark current is taken as the emission of a perfect absorber with its gap of 3.0089 eV, without spin–orbit coupling, at 300 K: J₀ = 2πq (kT)³ (x² + 2x + 2) exp(−x)/(h³c²) = 1.07e-44 mA/cm², with q the electron's charge and x the gap over kT. So a weak edge lowers the current, and isn't allowed to raise the open-circuit voltage, V = kT ln(J/J₀ + 1)/q. The efficiency is the greatest power on the diode's curve, J × V × the fill factor, over the sunlight's. All the sunlight above the gap would give 1.8 mA/cm² and 4.5%, which is Shockley and Queisser's limit. Defects, reflection and transport are left out.

| Thickness (nm) | J (mA/cm²) | Share of the light above the gap (%) | V (V) | Fill factor | Efficiency (%) |
| --- | --- | --- | --- | --- | --- |
| 50 | 0.05 | 3 | 2.542 | 0.944 | 0.1 |
| 100 | 0.10 | 6 | 2.559 | 0.944 | 0.2 |
| 200 | 0.19 | 11 | 2.575 | 0.944 | 0.5 |
| 500 | 0.40 | 22 | 2.594 | 0.945 | 1.0 |
| 1000 | 0.61 | 34 | 2.605 | 0.945 | 1.5 |
| 2000 | 0.82 | 45 | 2.612 | 0.945 | 2.0 |
| 5000 | 1.00 | 56 | 2.618 | 0.945 | 2.5 |

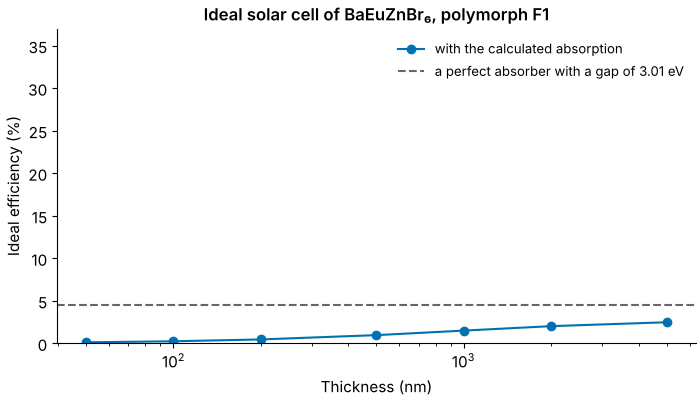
An ideal solar cell's efficiency against the film's thickness, with two passes of the light and a perfect absorber's dark current.

#### Error bars

Each value was found again from the coarser mesh's spectrum, and with the gap raised by its own error bar. Its error bar is the root of the sum of the two changes' squares. That covers the sampling of the Brillouin zone alone. The last column has each value with r²SCAN+rVV10+U's own gap. Neither covers excitons, local fields or the lattice's motion.

|  | Finer mesh | Coarser mesh | Gap raised by its error bar | ± | Shifted by 0.64 eV | With no shift |
| --- | --- | --- | --- | --- | --- | --- |
| Mean electronic permittivity after the shift | 3.618 | 3.666 | 3.613 | 0.049 | 3.443 | 3.628 |
| Least principal permittivity | 3.577 | 3.573 | 3.572 | 0.006 | 3.407 | 3.587 |
| Greatest principal permittivity | 3.639 | 3.722 | 3.634 | 0.083 | 3.463 | 3.649 |
| Mean index at 589 nm | 1.9548 | 1.9708 | 1.9531 | 0.0162 | 1.8966 | 1.9582 |
| Birefringence at 589 nm without local fields | 0.0185 | 0.0451 | 0.0184 | 0.0266 | 0.0164 | 0.0186 |
| Abbe number | 23.7 | 22.2 | 23.9 | 1.5 | 29.7 | 23.4 |
| Energy at which absorption first reaches 1 per µm (eV) | 3.801 | 3.231 | 3.817 | 0.571 | 4.379 | 3.771 |
| Absorption 0.5 eV above the least direct gap (1/µm) | 0.58 | 0.01 | 0.58 | 0.56 | 0.69 | 0.57 |
| Absorption 1 eV above the least direct gap (1/µm) | 1.58 | 1.57 | 1.58 | 0.01 | 1.83 | 1.56 |
| Ideal solar efficiency of a 500 nm film (%) | 0.97 | 1.32 | 0.93 | 0.36 | 0.05 | 1.05 |
| Ideal solar efficiency of a 2 µm film (%) | 2.03 | 2.56 | 1.95 | 0.54 | 0.13 | 2.17 |
| Solar limit of a perfect absorber with the same gap (%) | 4.50 | 4.50 | 4.31 | 0.19 | 0.83 | 4.89 |
| Reflectance at 589 nm (%) | 10.44 | 10.68 | 10.42 | 0.24 | 9.58 | 10.49 |

The error bar of HSE06's gaps is the 0.0165 eV between its two meshes, and covers the mesh alone.

#### Limits

The filling of the f shell comes from one start, and other fillings weren't searched here.

The shift rests on HSE06. Another hybrid can give another gap, which the error bars don't cover.

Local fields differ between the axes, so they can change the birefringence by far more than its error bar here. A self-consistent response to a field includes them, and this spectrum doesn't.

Gaussians at a few k-points give the absorption just above the edge as separate bumps, and what they spill under the least direct gap is cut from ε₂ but kept in ε₁. So the onset and any thin film's efficiency are rough.

Transitions within an open shell (d–d or f–f), which are weak but can set a crystal's colour, aren't described by independent electrons. Nor are the multiplets and the pull of a hole left in such a shell, so an edge that starts on one is rough.



Further known sources of error: the limited number of empty bands.

## Carrier masses of BaEuZnBr6 (F1)

The bands are VASP's, in r²SCAN, with a Hubbard U where the polymorph has one.

The values are those of one ordering, S2, which stands for 98% of the polymorph at 300 K. The other orderings are left out, and so is the scattering by disorder.

### The bands

The cell, in Å, is the one relaxed in r²SCAN+rVV10, with 36 atoms. Tensors below are in its Cartesian frame, directions in square brackets are the nearest short multiples of its vectors, within 8°, and k-points are fractions of its reciprocal vectors.

```
   10.5357     0.0020    -0.0152
    0.0121    10.6305     0.0028
    5.1531     2.6725    10.4030
```

The density was found in r²SCAN+U without spin–orbit coupling, in VASP, with plane waves to 500 eV on a 3×3×3 mesh. rVV10, which serves the forces, is left out. U − J is 5.3 eV on Eu f, as fixed by matching HSE06's gap in this compound. The moments were started parallel, as in the lowest of the calculated orders, and the cell ended with 28.0 μB. That state is kept at every temperature. That parts the two spins' edges by over 1.2 eV for holes and 85 meV for electrons. Once heat disorders the moments both spins would count alike, which can double a band's effective density of states and add up to (k/e) ln 2 to the size of its Seebeck coefficient.

VASP printed these iterations, with the energy, its change and the residuals:

```
       N       E                     dE             d eps       ncg     rms          rms(c)
DAV:   1     0.382462759355E+04    0.38246E+04   -0.11912E+05 13245   0.159E+03
DAV:   2     0.534598721847E+03   -0.32900E+04   -0.30667E+04 13440   0.485E+02
DAV:   3    -0.556928166354E+03   -0.10915E+04   -0.10179E+04 19740   0.280E+02
DAV:   4    -0.718467833383E+03   -0.16154E+03   -0.15880E+03 21030   0.146E+02
DAV:   5    -0.730221110387E+03   -0.11753E+02   -0.11622E+02 21225   0.477E+01
DAV:   6    -0.731406536316E+03   -0.11854E+01   -0.11775E+01 22425   0.140E+01    0.727E+01
DAV:   7    -0.688731037803E+03    0.42675E+02   -0.24196E+01 20730   0.463E+01    0.443E+01
DAV:   8    -0.691204537357E+03   -0.24735E+01   -0.10206E+01 22170   0.148E+01    0.359E+01
DAV:   9    -0.691000949578E+03    0.20359E+00   -0.25602E+00 22095   0.546E+00    0.352E+01
DAV:  10    -0.691109551251E+03   -0.10860E+00   -0.12356E+00 22575   0.482E+00    0.207E+01
DAV:  11    -0.691265473962E+03   -0.15592E+00   -0.13023E+00 21120   0.472E+00    0.219E+01
DAV:  12    -0.691421757499E+03   -0.15628E+00   -0.59897E-01 21645   0.314E+00    0.322E+00
DAV:  13    -0.691373172529E+03    0.48585E-01   -0.42087E-01 20790   0.232E+00    0.318E+00
DAV:  14    -0.691384957301E+03   -0.11785E-01   -0.12346E-01 24540   0.954E-01    0.659E-01
DAV:  15    -0.691391031195E+03   -0.60739E-02   -0.59083E-02 25065   0.519E-01    0.544E-01
DAV:  16    -0.691395220369E+03   -0.41892E-02   -0.35409E-02 24390   0.326E-01    0.290E-01
DAV:  17    -0.691397591666E+03   -0.23713E-02   -0.22237E-02 24885   0.233E-01    0.432E-01
DAV:  18    -0.691398984096E+03   -0.13924E-02   -0.14272E-02 23190   0.180E-01    0.273E-01
DAV:  19    -0.691399798531E+03   -0.81443E-03   -0.90033E-03 18555   0.140E-01    0.114E-01
DAV:  20    -0.691400323204E+03   -0.52467E-03   -0.54611E-03 13575   0.102E-01    0.700E-02
DAV:  21    -0.691400666111E+03   -0.34291E-03   -0.34775E-03 11790   0.854E-02    0.424E-02
DAV:  22    -0.691400879847E+03   -0.21374E-03   -0.21902E-03 11220   0.673E-02    0.196E-02
DAV:  23    -0.691401027909E+03   -0.14806E-03   -0.14212E-03 10605   0.612E-02    0.147E-02
DAV:  24    -0.691401119881E+03   -0.91971E-04   -0.91665E-04 10155   0.481E-02    0.171E-02
DAV:  25    -0.691401180519E+03   -0.60638E-04   -0.61699E-04 10080   0.459E-02    0.151E-02
DAV:  26    -0.691401220286E+03   -0.39767E-04   -0.38651E-04 10080   0.393E-02    0.213E-02
DAV:  27    -0.691401244134E+03   -0.23848E-04   -0.24480E-04  9585   0.371E-02    0.240E-02
DAV:  28    -0.691401261815E+03   -0.17681E-04   -0.16551E-04  9465   0.324E-02    0.379E-02
DAV:  29    -0.691401273147E+03   -0.11333E-04   -0.11382E-04  9450   0.351E-02    0.440E-02
DAV:  30    -0.691401280471E+03   -0.73237E-05   -0.82381E-05  9450   0.287E-02    0.460E-02
DAV:  31    -0.691401285902E+03   -0.54312E-05   -0.59086E-05  9240   0.311E-02
   1 F= -.69140129E+03 E0= -.69140129E+03  d E =-.595416E-15  mag=    28.0000
```

Transport needs the bands' slopes within a few kT of each edge, which a uniform mesh smooths over where a valley is narrow. So the levels were found on a 6×4×4 mesh, and its spacing was then halved, up to three times, wherever a band bends sharply near an edge. That gave 72 distinct k-points, 52 of them on the uniform mesh. 28 valence and 17 conduction levels come within 1.2 eV of the edges, and BoltzTraP2 fitted each by a Fourier series that reaches 105 Å in real space. The density, the levels and the fit took 12377 s on 60 CPUs (Intel Xeon).

These are the levels in eV that VASP returned at those k-points, beginning with the nearest to either edge. V1 is the highest valence level and C1 the lowest conduction level.

| k | V3 | V2 | V1 | C1 | C2 | C3 |
| --- | --- | --- | --- | --- | --- | --- |
| (0, 0, 0.5) | 1.6863 | 1.7025 | 1.7201 | 5.0820 | 5.1614 | 5.4056 |
| (0, 0, 0) | 1.6703 | 1.7085 | 1.7095 | 4.7551 | 4.8405 | 5.2681 |
| (0.167, 0, −0.25) | 1.6850 | 1.6946 | 1.7182 | 5.0339 | 5.1152 | 5.4371 |
| (0.167, 0.25, −0.25) | 1.6832 | 1.6910 | 1.7179 | 5.1614 | 5.2478 | 5.4929 |
| (0.167, 0, −0.125) | 1.6797 | 1.6942 | 1.7168 | 4.9267 | 5.0079 | 5.3731 |
| (0, 0, 0.25) | 1.6795 | 1.7037 | 1.7164 | 4.9286 | 5.0061 | 5.3247 |
| (0, 0.25, 0.5) | 1.6850 | 1.7008 | 1.7164 | 5.1398 | 5.2256 | 5.4897 |
| (0.083, 0, −0.125) | 1.6758 | 1.7006 | 1.7162 | 4.8544 | 4.9355 | 5.3122 |
| (0.167, 0, 0.5) | 1.6882 | 1.6980 | 1.7154 | 5.0985 | 5.1783 | 5.4276 |
| (0.167, −0.125, −0.125) | 1.6800 | 1.6939 | 1.7153 | 4.9264 | 5.0090 | 5.3649 |
| (0.167, 0.25, 0.5) | 1.6872 | 1.6934 | 1.7151 | 5.1332 | 5.2207 | 5.4352 |
| (0.167, −0.25, −0.25) | 1.6846 | 1.6925 | 1.7150 | 5.0666 | 5.1517 | 5.4361 |
| (0.083, −0.125, −0.125) | 1.6760 | 1.7003 | 1.7148 | 4.8623 | 4.9447 | 5.3156 |
| (0.167, 0.5, −0.25) | 1.6825 | 1.6890 | 1.7147 | 5.2476 | 5.3314 | 5.3419 |
| (0.167, 0.125, 0) | 1.6751 | 1.6939 | 1.7144 | 4.8964 | 4.9789 | 5.3574 |
| (0.167, 0, 0) | 1.6751 | 1.6953 | 1.7141 | 4.8369 | 4.9211 | 5.3265 |
| (0, 0.25, −0.25) | 1.6786 | 1.7017 | 1.7138 | 5.1191 | 5.1959 | 5.4689 |
| (0.167, 0.25, 0) | 1.6752 | 1.6918 | 1.7135 | 5.0207 | 5.1022 | 5.4165 |
| (0, 0, 0.125) | 1.6734 | 1.7058 | 1.7129 | 4.8066 | 4.8893 | 5.2831 |
| (0.167, −0.125, 0) | 1.6754 | 1.6949 | 1.7129 | 4.8618 | 4.9462 | 5.3353 |
| (0.25, 0, 0) | 1.6797 | 1.6874 | 1.7129 | 4.9213 | 5.0066 | 5.3963 |
| (0.083, 0, 0) | 1.6716 | 1.7029 | 1.7128 | 4.7769 | 4.8618 | 5.2827 |
| (0.083, 0.125, 0) | 1.6716 | 1.7017 | 1.7128 | 4.8354 | 4.9183 | 5.3098 |
| (0, 0.25, 0.25) | 1.6789 | 1.7021 | 1.7127 | 4.9865 | 5.0691 | 5.3623 |
| (0, 0.5, 0.5) | 1.6833 | 1.6990 | 1.7127 | 5.2931 | 5.2978 | 5.3456 |
| (0.167, −0.25, 0.5) | 1.6876 | 1.6965 | 1.7123 | 5.1898 | 5.2722 | 5.4942 |
| (0.167, 0.5, 0.5) | 1.6864 | 1.6918 | 1.7121 | 5.2823 | 5.3643 | 5.3645 |
| (0.083, −0.125, 0) | 1.6718 | 1.7026 | 1.7118 | 4.8158 | 4.8999 | 5.3012 |
| (0.25, −0.125, 0) | 1.6802 | 1.6869 | 1.7118 | 4.9342 | 5.0201 | 5.3883 |
| (0.167, −0.25, 0) | 1.6755 | 1.6930 | 1.7117 | 4.9595 | 5.0441 | 5.3749 |
| (0, 0.125, 0.125) | 1.6736 | 1.7055 | 1.7116 | 4.8249 | 4.9081 | 5.2914 |
| (0.167, 0.125, 0.125) | 1.6753 | 1.6963 | 1.7115 | 4.8591 | 4.9435 | 5.3234 |
| (0.167, 0, 0.125) | 1.6750 | 1.6978 | 1.7113 | 4.8253 | 4.9101 | 5.3124 |
| (0.25, 0.125, 0.125) | 1.6791 | 1.6869 | 1.7112 | 4.9232 | 5.0092 | 5.3790 |
| (0.167, 0.5, 0) | 1.6752 | 1.6897 | 1.7111 | 5.2315 | 5.3363 | 5.3487 |
| (0.25, 0, 0.125) | 1.6787 | 1.6884 | 1.7108 | 4.8876 | 4.9740 | 5.3664 |
| (0.333, 0.25, −0.25) | 1.6769 | 1.6926 | 1.7107 | 5.2404 | 5.3343 | 5.3928 |
| (0.333, 0.25, 0) | 1.6744 | 1.6869 | 1.7105 | 5.1474 | 5.2395 | 5.4123 |
| (0.167, 0, 0.25) | 1.6795 | 1.6999 | 1.7102 | 4.9029 | 4.9840 | 5.3296 |
| (0, 0.5, 0.25) | 1.6776 | 1.6999 | 1.7101 | 5.2238 | 5.3147 | 5.3617 |
| (0.083, 0, 0.125) | 1.6731 | 1.7059 | 1.7101 | 4.7960 | 4.8800 | 5.2839 |
| (0.083, 0.125, 0.125) | 1.6733 | 1.7044 | 1.7101 | 4.8237 | 4.9076 | 5.2939 |
| (0.167, 0.25, 0.25) | 1.6798 | 1.6956 | 1.7100 | 4.9871 | 5.0708 | 5.3499 |
| (0.333, 0, 0) | 1.6780 | 1.6867 | 1.7098 | 5.0165 | 5.1059 | 5.4202 |
| (0.333, 0, −0.25) | 1.6817 | 1.6932 | 1.7096 | 5.1569 | 5.2492 | 5.3805 |
| (0.333, 0.5, −0.25) | 1.6752 | 1.6926 | 1.7095 | 5.3278 | 5.3709 | 5.3989 |
| (0, 0.125, 0) | 1.6704 | 1.7078 | 1.7088 | 4.8061 | 4.8899 | 5.2918 |
| (0.333, 0.5, 0) | 1.6731 | 1.6871 | 1.7086 | 5.2585 | 5.3599 | 5.3825 |
| (0.333, −0.25, −0.25) | 1.6794 | 1.6936 | 1.7086 | 5.1853 | 5.2752 | 5.3881 |
| (0.333, 0.25, 0.5) | 1.6787 | 1.6932 | 1.7083 | 5.1762 | 5.2670 | 5.4209 |
| (0.333, 0.5, 0.5) | 1.6765 | 1.6936 | 1.7083 | 5.3170 | 5.3940 | 5.4115 |
| (0.167, −0.25, 0.25) | 1.6794 | 1.6977 | 1.7082 | 5.0985 | 5.1765 | 5.4449 |
| (0.333, 0.25, 0.25) | 1.6767 | 1.6870 | 1.7082 | 5.0719 | 5.1625 | 5.4217 |
| (0.333, −0.25, 0) | 1.6763 | 1.6873 | 1.7080 | 5.0740 | 5.1649 | 5.4290 |
| (0.167, 0.5, 0.25) | 1.6794 | 1.6939 | 1.7077 | 5.2567 | 5.3512 | 5.3864 |
| (0.333, 0, 0.25) | 1.6801 | 1.6855 | 1.7074 | 4.9928 | 5.0820 | 5.4257 |
| (0.333, 0.5, 0.25) | 1.6749 | 1.6875 | 1.7074 | 5.2952 | 5.3938 | 5.4031 |
| (0.333, −0.25, 0.5) | 1.6803 | 1.6934 | 1.7073 | 5.2518 | 5.3395 | 5.3767 |
| (0, 0.25, 0) | 1.6705 | 1.7061 | 1.7072 | 4.9399 | 5.0208 | 5.3522 |
| (0.333, 0, 0.5) | 1.6833 | 1.6928 | 1.7069 | 5.1524 | 5.2395 | 5.4129 |
| (0.333, −0.25, 0.25) | 1.6776 | 1.6863 | 1.7068 | 5.1334 | 5.2231 | 5.4500 |
| (0, 0.5, 0) | 1.6703 | 1.7034 | 1.7050 | 5.2416 | 5.3345 | 5.3565 |
| (0.5, 0.5, 0.5) | 1.6635 | 1.7003 | 1.7029 | 5.3476 | 5.3496 | 5.4352 |
| (0.5, 0.25, 0.25) | 1.6674 | 1.6968 | 1.7028 | 5.2120 | 5.3153 | 5.3171 |
| (0.5, 0.5, 0.25) | 1.6647 | 1.6979 | 1.7024 | 5.3469 | 5.4091 | 5.4276 |
| (0.5, 0, 0) | 1.6666 | 1.6960 | 1.7022 | 5.2120 | 5.2222 | 5.3162 |
| (0.5, 0, 0.25) | 1.6692 | 1.6952 | 1.7021 | 5.1635 | 5.2657 | 5.2997 |
| (0.5, 0.25, 0) | 1.6649 | 1.6968 | 1.7019 | 5.2378 | 5.3038 | 5.3354 |
| (0.5, 0.25, 0.5) | 1.6649 | 1.6992 | 1.7019 | 5.2561 | 5.3372 | 5.3576 |
| (0.5, 0.25, −0.25) | 1.6658 | 1.6965 | 1.7018 | 5.2420 | 5.3456 | 5.3524 |
| (0.5, 0.5, 0) | 1.6634 | 1.6975 | 1.7011 | 5.3127 | 5.3630 | 5.4202 |
| (0.5, 0, 0.5) | 1.6669 | 1.6980 | 1.7005 | 5.2447 | 5.2668 | 5.3577 |

BoltzTraP2 returned 1.7201 eV for the valence band's top and 4.7551 eV for the conduction band's bottom. Their difference is a gap of 3.035 eV, against 1.004 eV in the run that relaxed the cell, which had rVV10 and other settings, and no Hubbard term. The gap is left as it is, with no hybrid's correction.

A series can swing between its points, so 36 further k-points beside the edges were calculated and kept out of the fit:

| k | V1 calculated | V1 fitted | C1 calculated | C1 fitted |
| --- | --- | --- | --- | --- |
| (−0.019, 0.007, −0.018) | 1.7098 | 1.7096 | 4.7565 | 4.7566 |
| (0.01, −0.039, −0.013) | 1.7099 | 1.7097 | 4.7602 | 4.7605 |
| (−0.015, −0.024, 0.048) | 1.7115 | 1.7110 | 4.7708 | 4.7707 |
| (0.097, −0.102, 0.088) | 1.7102 | 1.7101 | 4.8246 | 4.8234 |
| (−0.019, 0.007, 0.232) | 1.7168 | 1.7167 | 4.9173 | 4.9172 |
| (0.01, −0.039, 0.237) | 1.7156 | 1.7156 | 4.9272 | 4.9282 |
| (−0.015, −0.024, 0.298) | 1.7183 | 1.7181 | 4.9930 | 4.9920 |
| (0.097, −0.102, 0.338) | 1.7130 | 1.7138 | 5.0410 | 5.0396 |
| (−0.019, 0.007, 0.482) | 1.7201 | 1.7201 | 5.0820 | 5.0820 |
| (0.01, −0.039, 0.487) | 1.7199 | 1.7199 | 5.0843 | 5.0837 |
| (−0.015, −0.024, −0.452) | 1.7198 | 1.7197 | 5.0726 | 5.0709 |
| (0.097, −0.102, −0.412) | 1.7181 | 1.7181 | 5.0874 | 5.0831 |
| (−0.019, 0.257, −0.018) | 1.7069 | 1.7070 | 4.9536 | 4.9548 |
| (0.01, 0.211, −0.013) | 1.7088 | 1.7081 | 4.8995 | 4.8964 |
| (−0.015, 0.226, 0.048) | 1.7087 | 1.7082 | 4.8954 | 4.8948 |
| (0.097, 0.148, 0.088) | 1.7109 | 1.7106 | 4.8386 | 4.8388 |
| (−0.019, 0.257, 0.482) | 1.7160 | 1.7160 | 5.1403 | 5.1417 |
| (0.01, 0.211, 0.487) | 1.7174 | 1.7173 | 5.1174 | 5.1116 |
| (−0.015, 0.226, −0.452) | 1.7166 | 1.7166 | 5.1451 | 5.1420 |
| (0.097, 0.148, −0.412) | 1.7194 | 1.7190 | 5.1163 | 5.1127 |
| (0.148, 0.007, −0.018) | 1.7145 | 1.7146 | 4.8303 | 4.8299 |
| (0.177, −0.039, −0.013) | 1.7140 | 1.7140 | 4.8503 | 4.8513 |
| (0.151, −0.024, 0.048) | 1.7127 | 1.7129 | 4.8102 | 4.8105 |
| (0.263, −0.102, 0.088) | 1.7103 | 1.7104 | 4.9219 | 4.9200 |
| (0.148, 0.007, 0.232) | 1.7103 | 1.7104 | 4.8819 | 4.8823 |
| (0.177, −0.039, 0.237) | 1.7099 | 1.7098 | 4.9085 | 4.9080 |
| (0.151, −0.024, 0.298) | 1.7108 | 1.7112 | 4.9551 | 4.9548 |
| (0.263, −0.102, 0.338) | 1.7084 | 1.7082 | 5.0563 | 5.0567 |
| (0.148, 0.007, −0.268) | 1.7188 | 1.7187 | 5.0360 | 5.0358 |
| (0.177, −0.039, −0.263) | 1.7175 | 1.7175 | 5.0432 | 5.0424 |
| (0.151, −0.024, −0.202) | 1.7179 | 1.7179 | 4.9769 | 4.9761 |
| (0.263, −0.102, −0.162) | 1.7132 | 1.7133 | 5.0396 | 5.0396 |
| (0.148, 0.257, −0.268) | 1.7181 | 1.7179 | 5.1649 | 5.1651 |
| (0.177, 0.211, −0.263) | 1.7182 | 1.7182 | 5.1444 | 5.1444 |
| (0.151, 0.226, −0.202) | 1.7179 | 1.7178 | 5.1188 | 5.1158 |
| (0.263, 0.148, −0.162) | 1.7151 | 1.7151 | 5.1108 | 5.1128 |

Over all the bands, weighted by how near each level is to its edge, the root mean square miss is 0.3 meV. The series doesn't overshoot the calculated edges.

### Valleys and band edges

A valley is a minimum of a band's distance from the gap. Minima with a barrier of under 15 meV between them count as one valley, which is placed at a point of symmetry if it holds one, and its depth is that of its lowest point. These lie within 0.3 eV of their edge. Copies are those that symmetry makes, less any that are joined in that way, and more copies or bands hold more carriers at the same energy. Each band here holds one electron to a cell, since the two spins are counted apart.

| Carriers | k | Depth (eV) | Copies | Bands |
| --- | --- | --- | --- | --- |
| holes | (0, 0, 0.5) | 0.000 | 1 | 1 |
| holes | (0, 0, 0) | 0.012 | 1 | 1 |
| holes | (0, 0, 0.5) | 0.031 | 1 | 1 |
| holes | (0.5, 0, 0) | 0.059 | 1 | 1 |
| holes | (0, 0, 0) | 0.075 | 1 | 11 |
| holes | (0, 0, 0.5) | 0.092 | 1 | 1 |
| holes | (0.5, 0, 0) | 0.095 | 1 | 7 |
| holes | (0.5, 0, 0.5) | 0.122 | 1 | 2 |
| holes | (0.5, 0.5, 0) | 0.124 | 1 | 1 |
| holes | (0, 0, 0.5) | 0.130 | 1 | 1 |
| electrons | (0, 0, 0) | 0.000 | 1 | 1 |
| electrons | (0, 0, 0) | 0.085 | 1 | 1 |

The highest valence band is 0.02 eV wide among the calculated points, and the lowest conduction band 0.59 eV.

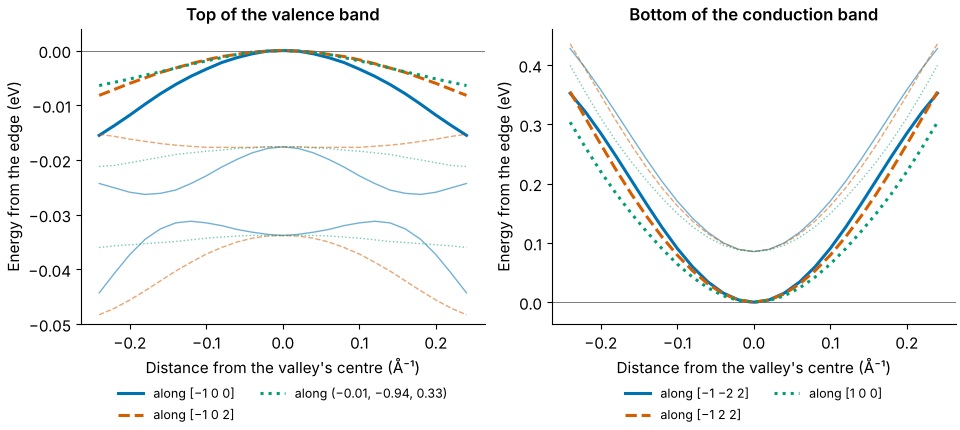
The interpolated bands of BaEuZnBr6 (F1) near each edge, in r²SCAN+U, along the three principal axes of that side's conductivity. Thick lines are the band at the edge, and thin ones any of the next three that come into view. The two panels have their own scales.

The band at the holes' edge, in eV from that edge, through k = (0, 0, 0.5):

| Distance (Å⁻¹) | Along [−1 0 0] | Along [−1 0 2] | Along (−0.01, −0.94, 0.33) |
| --- | --- | --- | --- |
| −0.24 | −0.0155 | −0.0082 | −0.0064 |
| −0.22 | −0.0137 | −0.0071 | −0.0058 |
| −0.20 | −0.0118 | −0.0060 | −0.0052 |
| −0.18 | −0.0098 | −0.0050 | −0.0045 |
| −0.16 | −0.0079 | −0.0040 | −0.0039 |
| −0.14 | −0.0062 | −0.0032 | −0.0032 |
| −0.12 | −0.0047 | −0.0024 | −0.0025 |
| −0.10 | −0.0034 | −0.0017 | −0.0019 |
| −0.08 | −0.0022 | −0.0011 | −0.0013 |
| −0.06 | −0.0013 | −0.0007 | −0.0007 |
| −0.04 | −0.0006 | −0.0003 | −0.0003 |
| −0.02 | −0.0001 | −0.0001 | −0.0001 |
| 0.00 | 0.0000 | 0.0000 | 0.0000 |
| 0.02 | −0.0001 | −0.0001 | −0.0001 |
| 0.04 | −0.0006 | −0.0003 | −0.0003 |
| 0.06 | −0.0013 | −0.0007 | −0.0007 |
| 0.08 | −0.0022 | −0.0011 | −0.0013 |
| 0.10 | −0.0034 | −0.0017 | −0.0019 |
| 0.12 | −0.0047 | −0.0024 | −0.0025 |
| 0.14 | −0.0062 | −0.0032 | −0.0032 |
| 0.16 | −0.0079 | −0.0040 | −0.0039 |
| 0.18 | −0.0098 | −0.0050 | −0.0045 |
| 0.20 | −0.0118 | −0.0060 | −0.0052 |
| 0.22 | −0.0137 | −0.0071 | −0.0058 |
| 0.24 | −0.0155 | −0.0082 | −0.0064 |

Its rise is its mean move away from the gap at ±0.04 Å⁻¹, and a parabola has m/mₑ = 3.81 eV Å² × k² over that rise. These masses are the fitted series' at this one point, and the next section's average over all the warm carriers. A rise that is smaller than the fit's miss of 0.3 meV gives only a rough one.

| Along | Rise (meV) | Mass (mₑ) |
| --- | --- | --- |
| [−1 0 0] | 0.60 | 10 |
| [−1 0 2] | 0.30 | 20 |
| (−0.01, −0.94, 0.33) | 0.30 | 20 |

The band at the electrons' edge, in eV from that edge, through k = (0, 0, 0):

| Distance (Å⁻¹) | Along [−1 −2 2] | Along [−1 2 2] | Along [1 0 0] |
| --- | --- | --- | --- |
| −0.24 | 0.3525 | 0.3550 | 0.3037 |
| −0.22 | 0.3210 | 0.3107 | 0.2611 |
| −0.20 | 0.2851 | 0.2664 | 0.2204 |
| −0.18 | 0.2462 | 0.2233 | 0.1833 |
| −0.16 | 0.2057 | 0.1825 | 0.1498 |
| −0.14 | 0.1653 | 0.1447 | 0.1190 |
| −0.12 | 0.1264 | 0.1102 | 0.0903 |
| −0.10 | 0.0908 | 0.0795 | 0.0644 |
| −0.08 | 0.0597 | 0.0530 | 0.0422 |
| −0.06 | 0.0343 | 0.0309 | 0.0242 |
| −0.04 | 0.0155 | 0.0142 | 0.0109 |
| −0.02 | 0.0039 | 0.0036 | 0.0028 |
| 0.00 | 0.0000 | 0.0000 | 0.0000 |
| 0.02 | 0.0039 | 0.0036 | 0.0028 |
| 0.04 | 0.0155 | 0.0142 | 0.0109 |
| 0.06 | 0.0343 | 0.0309 | 0.0242 |
| 0.08 | 0.0597 | 0.0530 | 0.0422 |
| 0.10 | 0.0908 | 0.0795 | 0.0644 |
| 0.12 | 0.1264 | 0.1102 | 0.0903 |
| 0.14 | 0.1653 | 0.1447 | 0.1190 |
| 0.16 | 0.2057 | 0.1825 | 0.1498 |
| 0.18 | 0.2462 | 0.2233 | 0.1833 |
| 0.20 | 0.2851 | 0.2664 | 0.2204 |
| 0.22 | 0.3210 | 0.3107 | 0.2611 |
| 0.24 | 0.3525 | 0.3550 | 0.3037 |

Its rises and masses are found in the same way.

| Along | Rise (meV) | Mass (mₑ) |
| --- | --- | --- |
| [−1 −2 2] | 15.50 | 0.39 |
| [−1 2 2] | 14.20 | 0.43 |
| [1 0 0] | 10.90 | 0.56 |

### Effective masses

The mass that counts for conduction averages over every valley and band that the carriers occupy. With one time τ between collisions, σ = ne²τ/m, so the calculated σ/τ and n give the tensor 1/m without any knowledge of τ.

For holes at 300 K, BoltzTraP2 returned these densities and conductivities, with σ/τ in 10¹⁶ S/(m s):

| Fermi level into the band (eV) | Holes per cm³ | xx | xy | xz | yy | yz | zz |
| --- | --- | --- | --- | --- | --- | --- | --- |
| −0.300 | 1.33×10¹⁶ | 0.0007 | 0.0000 | 0.0000 | 0.0000 | 0.0000 | 0.0001 |
| −0.280 | 2.89×10¹⁶ | 0.0015 | 0.0000 | −0.0001 | 0.0001 | 0.0001 | 0.0002 |
| −0.260 | 6.25×10¹⁶ | 0.0033 | −0.0001 | −0.0002 | 0.0002 | 0.0001 | 0.0005 |
| −0.240 | 1.36×10¹⁷ | 0.0072 | −0.0002 | −0.0004 | 0.0004 | 0.0003 | 0.0011 |
| −0.220 | 2.94×10¹⁷ | 0.0155 | −0.0004 | −0.0008 | 0.0009 | 0.0006 | 0.0023 |
| −0.200 | 6.37×10¹⁷ | 0.0336 | −0.0008 | −0.0018 | 0.0020 | 0.0012 | 0.0050 |
| −0.180 | 1.38×10¹⁸ | 0.0729 | −0.0017 | −0.0038 | 0.0043 | 0.0027 | 0.0108 |
| −0.160 | 2.99×10¹⁸ | 0.1579 | −0.0038 | −0.0083 | 0.0092 | 0.0058 | 0.0234 |
| −0.140 | 6.48×10¹⁸ | 0.3415 | −0.0081 | −0.0179 | 0.0200 | 0.0125 | 0.0505 |
| −0.120 | 1.40×10¹⁹ | 0.7371 | −0.0174 | −0.0384 | 0.0431 | 0.0271 | 0.1090 |
| −0.100 | 3.02×10¹⁹ | 1.5832 | −0.0371 | −0.0820 | 0.0923 | 0.0581 | 0.2339 |
| −0.080 | 6.49×10¹⁹ | 3.3648 | −0.0775 | −0.1718 | 0.1953 | 0.1233 | 0.4964 |

Between those rows, the 1.0×10¹⁷ holes per cm³ of a net doping of 10¹⁷ have this σ/τ, in the same unit:

```
    0.005283    -0.000126    -0.000277
   -0.000126     0.000309     0.000194
   -0.000277     0.000194     0.000782
```

Dividing by ne²/mₑ = 0.2818, also in that unit, gives 1/m in 1/mₑ:

```
    0.01875    -0.00045    -0.00098
   -0.00045     0.00110     0.00069
   -0.00098     0.00069     0.00277
```

Its principal masses are over 30 along [1 0 0], over 30 along [−1 0 2] and over 30 along (0.01, 0.94, −0.33). The conductivity mass of grains side by side is their harmonic mean, 133 mₑ, which says only that the band is flat and its carriers are localised. The Fermi level lies 0.248 eV from the edge, inside the gap, where one parabolic band of free electrons would hold 1.72×10¹⁵ per cm³. The density-of-states mass is therefore (1.00×10¹⁷/1.72×10¹⁵)^(2/3) = 15.0 mₑ.

With four different tenths of the k-points left out of the fit, though never the two at the edges, the conductivity mass is 137.8, 141.5, 140.1 and 136.1. Its largest change, 8.9 mₑ, is taken as the error from the sampling.

For electrons at 300 K, BoltzTraP2 returned these densities and conductivities, with σ/τ in 10¹⁶ S/(m s):

| Fermi level into the band (eV) | Electrons per cm³ | xx | xy | xz | yy | yz | zz |
| --- | --- | --- | --- | --- | --- | --- | --- |
| −0.150 | 1.34×10¹⁶ | 0.0587 | 0.0007 | 0.0013 | 0.0771 | −0.0049 | 0.0816 |
| −0.130 | 2.90×10¹⁶ | 0.1271 | 0.0014 | 0.0028 | 0.1669 | −0.0107 | 0.1767 |
| −0.110 | 6.26×10¹⁶ | 0.2749 | 0.0031 | 0.0060 | 0.3607 | −0.0232 | 0.3821 |
| −0.090 | 1.35×10¹⁷ | 0.5925 | 0.0066 | 0.0130 | 0.7776 | −0.0500 | 0.8236 |
| −0.070 | 2.90×10¹⁷ | 1.2689 | 0.0141 | 0.0280 | 1.6654 | −0.1073 | 1.7639 |
| −0.050 | 6.13×10¹⁷ | 2.6827 | 0.0300 | 0.0593 | 3.5205 | −0.2278 | 3.7294 |
| −0.030 | 1.27×10¹⁸ | 5.5313 | 0.0621 | 0.1229 | 7.2577 | −0.4735 | 7.6900 |
| −0.010 | 2.52×10¹⁸ | 10.9192 | 0.1236 | 0.2448 | 14.3262 | −0.9492 | 15.1819 |
| +0.010 | 4.72×10¹⁸ | 20.2143 | 0.2321 | 0.4588 | 26.5293 | −1.8021 | 28.1032 |
| +0.030 | 8.23×10¹⁸ | 34.6307 | 0.4045 | 0.7996 | 45.5140 | −3.2018 | 48.1106 |
| +0.050 | 1.34×10¹⁹ | 54.9633 | 0.6514 | 1.3051 | 72.4880 | −5.3172 | 76.1985 |
| +0.070 | 2.04×10¹⁹ | 81.8000 | 0.9737 | 2.0432 | 108.5330 | −8.3101 | 112.9280 |
| +0.090 | 2.97×10¹⁹ | 115.8200 | 1.3653 | 3.1411 | 154.9140 | −12.3307 | 158.7730 |
| +0.110 | 4.16×10¹⁹ | 157.6850 | 1.8139 | 4.7824 | 212.7980 | −17.5021 | 213.8910 |
| +0.130 | 5.63×10¹⁹ | 207.7120 | 2.2941 | 7.1669 | 282.7290 | −23.8914 | 277.6080 |
| +0.150 | 7.40×10¹⁹ | 265.8460 | 2.7606 | 10.4490 | 364.5960 | −31.4851 | 348.3460 |

Between those rows, the 1.0×10¹⁷ electrons per cm³ of a net doping of 10¹⁷ have this σ/τ, in the same unit:

```
    0.4388     0.0049     0.0097
    0.0049     0.5759    -0.0370
    0.0097    -0.0370     0.6099
```

Dividing by ne²/mₑ = 0.2818, also in that unit, gives 1/m in 1/mₑ:

```
    1.557     0.017     0.034
    0.017     2.044    -0.131
    0.034    -0.131     2.165
```

Its principal masses are 0.44 along [−1 −2 2], 0.51 along [−1 2 2] and 0.64 along [1 0 0]. The conductivity mass of grains side by side is their harmonic mean, 0.520 mₑ. The Fermi level lies 0.098 eV from the edge, inside the gap, where one parabolic band of free electrons would hold 5.66×10¹⁷ per cm³. The density-of-states mass is therefore (1.00×10¹⁷/5.66×10¹⁷)^(2/3) = 0.315 mₑ.

With four different tenths of the k-points left out of the fit, though never the two at the edges, the conductivity mass is 0.5188, 0.5204, 0.5195 and 0.5128. Its largest change, 0.0075 mₑ, is taken as the error from the sampling. BoltzTraP2's four fits and sums, for both carriers, took 16 s on 4 CPUs (AMD EPYC).

Hotter carriers reach further from the edge, where a band is no longer a parabola and other valleys begin:

| Carriers | T (K) | Lightest | Middle | Heaviest | Conductivity mass | Density-of-states mass |
| --- | --- | --- | --- | --- | --- | --- |
| holes | 300 | over 30 | over 30 | over 30 | over 30 | 15.0 |
| holes | 600 | over 30 | over 30 | over 30 | over 30 | 15.4 |
| holes | 900 | over 30 | over 30 | over 30 | over 30 | 14.4 |
| electrons | 300 | 0.445 | 0.510 | 0.644 | 0.520 | 0.315 |
| electrons | 600 | 0.520 | 0.607 | 0.747 | 0.611 | 0.378 |
| electrons | 900 | 0.624 | 0.772 | 0.886 | 0.745 | 0.451 |

### The undoped crystal

A band holds carriers as N = 2(m kT/2πħ²)^(3/2) levels at its edge would, with m the density-of-states mass above. Heat then excites nᵢ = √(N_c N_v) exp(−E_g/2kT) of each kind. The gap is 3.035 eV, as these bands have it, and is kept at its value for atoms at rest.

| T (K) | N_c (per cm³) | N_v (per cm³) | E_g/2kT | nᵢ (per cm³) | Fermi level above the valence top (eV) |
| --- | --- | --- | --- | --- | --- |
| 300 | 4.44×10¹⁸ | 1.46×10²¹ | 58.70 | 2.59×10⁻⁶ | 1.592 |
| 600 | 1.65×10¹⁹ | 4.29×10²¹ | 29.35 | 4.77×10⁷ | 1.661 |
| 900 | 3.94×10¹⁹ | 7.15×10²¹ | 19.57 | 1.69×10¹² | 1.719 |

### The Hall effect

With one kind of carrier alone, a Hall measurement gives n/r in place of the carriers' density n. With one time between collisions, the factor r is 1 for a single parabolic band, and departs from it where bands are warped or where light and heavy carriers conduct together. The sums were taken on a mesh of 55×49×49. For each carrier, S is the sum of v²(−∂f/∂E) along an axis, in 1/mₑ, and A is that of the slopes times the band's curvature in the plane of two axes, in 1/mₑ². For a field along axis 3, r₃ = A₁₂/(S₁S₂), and likewise for the others. None is given where the carriers would have to move along an axis with a mass over 3, since they would hop. A time that changes with energy would raise r. The fit and these sums took 16 s on 16 CPUs (AMD EPYC).

For electrons, axes 1, 2 and 3 lie along [−1 −2 2], [−1 2 2] and [1 0 0].

| T (K) | Per cm³ | S₁ | S₂ | S₃ | A₂₃ | A₁₃ | A₁₂ | r₁ | r₂ | r₃ |
| --- | --- | --- | --- | --- | --- | --- | --- | --- | --- | --- |
| 300 | 10¹⁷ | 2.249 | 1.963 | 1.553 | 3.075 | 3.518 | 4.449 | 1.01 | 1.01 | 1.01 |
| 300 | 10¹⁹ | 2.152 | 1.857 | 1.477 | 2.766 | 3.202 | 4.027 | 1.01 | 1.01 | 1.01 |
| 300 | 10²⁰ | 1.747 | 1.537 | 1.230 | 1.895 | 2.168 | 2.721 | 1.00 | 1.01 | 1.02 |
| 600 | 10¹⁷ | 1.898 | 1.670 | 1.339 | 2.300 | 2.633 | 3.295 | 1.03 | 1.04 | 1.04 |
| 600 | 10¹⁹ | 1.845 | 1.628 | 1.308 | 2.188 | 2.503 | 3.127 | 1.03 | 1.04 | 1.04 |
| 600 | 10²⁰ | 1.524 | 1.403 | 1.150 | 1.663 | 1.848 | 2.264 | 1.03 | 1.06 | 1.07 |
| 900 | 10¹⁷ | 1.503 | 1.386 | 1.137 | 1.723 | 1.923 | 2.360 | 1.09 | 1.13 | 1.14 |
| 900 | 10¹⁹ | 1.470 | 1.362 | 1.119 | 1.670 | 1.860 | 2.276 | 1.10 | 1.13 | 1.15 |
| 900 | 10²⁰ | 1.233 | 1.195 | 1.002 | 1.343 | 1.452 | 1.734 | 1.12 | 1.18 | 1.21 |

### Limits

A mass's error bar is its largest change when a tenth of the k-points is left out of the fit. That covers the sampling alone, and not the functional or the model. Spin–orbit coupling is left out of S2, though heavy elements make up much of a band edge in the run that relaxed the cell, so that side's mass is uncertain. Spin–orbit coupling is left out, though it's strong in the open f shell of Eu. So the moments are of spin alone, and wherever f states carry the current these values may be off by far more than their error bars. Any open shell's filling is the one in which the run settled, and wasn't compared with others. No Boltzmann mobility is given. Moments that heat has disordered would scatter the carriers and change their bands, which this calculation leaves out. Whether the crystal can be doped is a question for its defects.

## Thermoelectric transport in BaEuZnBr6 (F1)

The bands are VASP's, in r²SCAN, with a Hubbard U where the polymorph has one.

The values are those of one ordering, S2, which stands for 98% of the polymorph at 300 K. The other orderings are left out, and so is the scattering by disorder. The bands, and any rates of scattering, are those of the calculation of the carriers.

### From the bands alone

The Seebeck coefficient S is the mean entropy that a carrier takes with it, over its charge. It depends on how the time between collisions changes with energy, and not on its size, so with few carriers, all of one kind, the bands nearly settle it. Rigid bands are filled to each doping. Two simple models show how much it hangs on the scattering: one time for all carriers, and a rate in proportion to the density of states, as sound waves give. σ/τ is the conductivity for each second of that one time. A mean S is tr(σS)/tr σ, in which each direction counts by its conductivity, so off-diagonal terms can put it outside the three entries shown. The second model's rate can turn the sign of S, which is that model's doing and no prediction. Where heat excites about as many carriers as the doping gives, electrons and holes cancel in S, which then hangs on the gap and on the ratio of their times.

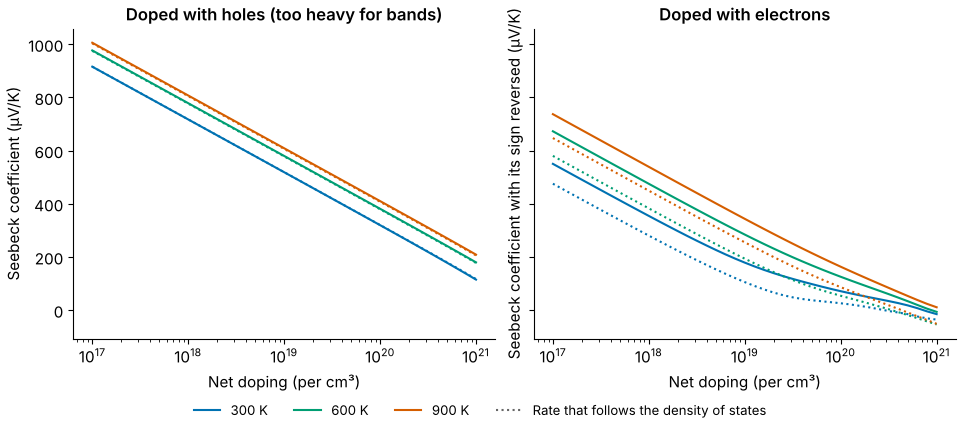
The Seebeck coefficient of BaEuZnBr6 (F1) from its bands alone, for grains side by side. Solid lines give every carrier the same time between collisions, and dotted ones a rate of scattering in proportion to the density of states. Where the carriers are too heavy for bands, the values are only formal.

With holes, which are too heavy for band transport, so that these are formal values, BoltzTraP2's sums give the following, with S in μV/K:

| T (K) | Net doping per cm³ | Fermi level into the band (eV) | S xx | S yy | S zz | Mean S | Mean S in the second model | σ/τ (S/(m s)) |
| --- | --- | --- | --- | --- | --- | --- | --- | --- |
| 300 | 10¹⁷ | −0.248 | +918 | +905 | +917 | +916 | +916 | 2.12×10¹³ |
| 300 | 3×10¹⁷ | −0.219 | +823 | +810 | +822 | +821 | +821 | 6.37×10¹³ |
| 300 | 10¹⁸ | −0.188 | +720 | +706 | +719 | +717 | +718 | 2.12×10¹⁴ |
| 300 | 3×10¹⁸ | −0.160 | +625 | +612 | +624 | +623 | +623 | 6.37×10¹⁴ |
| 300 | 10¹⁹ | −0.129 | +521 | +508 | +520 | +519 | +519 | 2.12×10¹⁵ |
| 300 | 3×10¹⁹ | −0.100 | +426 | +413 | +425 | +424 | +424 | 6.32×10¹⁵ |
| 300 | 10²⁰ | −0.069 | +322 | +310 | +322 | +320 | +320 | 2.06×10¹⁶ |
| 300 | 3×10²⁰ | −0.039 | +225 | +216 | +227 | +224 | +225 | 5.81×10¹⁶ |
| 300 | 10²¹ | −0.003 | +115 | +115 | +121 | +115 | +117 | 1.54×10¹⁷ |
| 600 | 10¹⁷ | −0.552 | +977 | +983 | +982 | +977 | +975 | 6.51×10¹² |
| 600 | 3×10¹⁷ | −0.495 | +882 | +889 | +887 | +882 | +881 | 1.95×10¹³ |
| 600 | 10¹⁸ | −0.432 | +778 | +785 | +783 | +779 | +777 | 6.51×10¹³ |
| 600 | 3×10¹⁸ | −0.376 | +684 | +690 | +689 | +684 | +682 | 1.95×10¹⁴ |
| 600 | 10¹⁹ | −0.313 | +580 | +586 | +585 | +580 | +578 | 6.50×10¹⁴ |
| 600 | 3×10¹⁹ | −0.256 | +485 | +492 | +490 | +485 | +484 | 1.94×10¹⁵ |
| 600 | 10²⁰ | −0.194 | +381 | +388 | +386 | +381 | +380 | 6.39×10¹⁵ |
| 600 | 3×10²⁰ | −0.136 | +286 | +293 | +291 | +286 | +284 | 1.85×10¹⁶ |
| 600 | 10²¹ | −0.071 | +179 | +189 | +186 | +180 | +178 | 5.45×10¹⁶ |
| 900 | 10¹⁷ | −0.867 | +1005 | +1014 | +1010 | +1006 | +1004 | 3.30×10¹² |
| 900 | 3×10¹⁷ | −0.782 | +911 | +919 | +916 | +911 | +909 | 9.89×10¹² |
| 900 | 10¹⁸ | −0.688 | +807 | +816 | +812 | +808 | +805 | 3.29×10¹³ |
| 900 | 3×10¹⁸ | −0.603 | +712 | +721 | +717 | +713 | +710 | 9.88×10¹³ |
| 900 | 10¹⁹ | −0.510 | +608 | +617 | +613 | +609 | +607 | 3.29×10¹⁴ |
| 900 | 3×10¹⁹ | −0.424 | +514 | +523 | +519 | +514 | +512 | 9.85×10¹⁴ |
| 900 | 10²⁰ | −0.331 | +410 | +419 | +415 | +410 | +408 | 3.25×10¹⁵ |
| 900 | 3×10²⁰ | −0.245 | +314 | +324 | +319 | +315 | +312 | 9.52×10¹⁵ |
| 900 | 10²¹ | −0.148 | +208 | +218 | +213 | +209 | +206 | 2.91×10¹⁶ |

With four different tenths of the k-points left out of the fit, the mean S at 300 K and 10¹⁹ holes per cm³ is +518.0, +517.8, +518.7 and +520.0.

With electrons, BoltzTraP2's sums give the following, with S in μV/K:

| T (K) | Net doping per cm³ | Fermi level into the band (eV) | S xx | S yy | S zz | Mean S | Mean S in the second model | σ/τ (S/(m s)) |
| --- | --- | --- | --- | --- | --- | --- | --- | --- |
| 300 | 10¹⁷ | −0.098 | −550 | −552 | −549 | −550 | −476 | 5.42×10¹⁵ |
| 300 | 3×10¹⁷ | −0.069 | −456 | −458 | −455 | −456 | −382 | 1.62×10¹⁶ |
| 300 | 10¹⁸ | −0.037 | −355 | −356 | −353 | −355 | −280 | 5.39×10¹⁶ |
| 300 | 3×10¹⁸ | −0.005 | −265 | −267 | −263 | −265 | −192 | 1.60×10¹⁷ |
| 300 | 10¹⁹ | +0.038 | −179 | −182 | −176 | −179 | −106 | 5.15×10¹⁷ |
| 300 | 3×10¹⁹ | +0.091 | −121 | −124 | −115 | −120 | −50 | 1.45×10¹⁸ |
| 300 | 10²⁰ | +0.175 | −75 | −77 | −62 | −71 | −26 | 4.24×10¹⁸ |
| 300 | 3×10²⁰ | +0.293 | −45 | −44 | −15 | −36 | +2 | 1.00×10¹⁹ |
| 300 | 10²¹ | +0.477 | +6 | +14 | +41 | +15 | +35 | 1.33×10¹⁹ |
| 600 | 10¹⁷ | −0.264 | −678 | −681 | −660 | −673 | −580 | 4.61×10¹⁵ |
| 600 | 3×10¹⁷ | −0.207 | −583 | −587 | −566 | −578 | −486 | 1.38×10¹⁶ |
| 600 | 10¹⁸ | −0.144 | −480 | −484 | −463 | −475 | −383 | 4.60×10¹⁶ |
| 600 | 3×10¹⁸ | −0.086 | −388 | −391 | −370 | −382 | −290 | 1.37×10¹⁷ |
| 600 | 10¹⁹ | −0.018 | −290 | −293 | −271 | −284 | −194 | 4.49×10¹⁷ |
| 600 | 3×10¹⁹ | +0.052 | −209 | −212 | −187 | −203 | −117 | 1.29×10¹⁸ |
| 600 | 10²⁰ | +0.151 | −135 | −136 | −105 | −126 | −54 | 3.83×10¹⁸ |
| 600 | 3×10²⁰ | +0.275 | −75 | −75 | −33 | −63 | −6 | 8.88×10¹⁸ |
| 600 | 10²¹ | +0.466 | −11 | +8 | +41 | +6 | +54 | 1.27×10¹⁹ |
| 900 | 10¹⁷ | −0.463 | −747 | −748 | −716 | −737 | −647 | 3.78×10¹⁵ |
| 900 | 3×10¹⁷ | −0.378 | −653 | −654 | −621 | −643 | −553 | 1.13×10¹⁶ |
| 900 | 10¹⁸ | −0.285 | −549 | −550 | −517 | −539 | −449 | 3.77×10¹⁶ |
| 900 | 3×10¹⁸ | −0.198 | −455 | −456 | −423 | −445 | −356 | 1.13×10¹⁷ |
| 900 | 10¹⁹ | −0.102 | −354 | −355 | −321 | −344 | −255 | 3.71×10¹⁷ |
| 900 | 3×10¹⁹ | −0.008 | −265 | −266 | −231 | −254 | −169 | 1.07×10¹⁸ |
| 900 | 10²⁰ | +0.110 | −176 | −175 | −137 | −163 | −86 | 3.22×10¹⁸ |
| 900 | 3×10²⁰ | +0.246 | −101 | −98 | −55 | −88 | −22 | 7.50×10¹⁸ |
| 900 | 10²¹ | +0.445 | −31 | −9 | +25 | −11 | +51 | 1.19×10¹⁹ |

With four different tenths of the k-points left out of the fit, the mean S at 300 K and 10¹⁹ electrons per cm³ is −178.5, −179.3, −178.8 and −177.5.

### Limits

The error bar on a Seebeck coefficient from the bands alone is its largest change when a tenth of the k-points is left out of the fit. That covers the sampling alone, and not the functional or the model. Spin–orbit coupling is left out of S2, though heavy elements make up much of a band edge in the run that relaxed the cell, so that side's mass is uncertain. U − J is 5.3 eV on Eu f, as fixed by matching HSE06's gap in this compound. The moments were started parallel, as in the lowest of the calculated orders, and the cell ended with 28.0 μB. That state is kept at every temperature. That parts the two spins' edges by over 1.2 eV for holes and 85 meV for electrons. Once heat disorders the moments both spins would count alike, which can double a band's effective density of states and add up to (k/e) ln 2 to the size of its Seebeck coefficient. Spin–orbit coupling is left out, though it's strong in the open f shell of Eu. So the moments are of spin alone, and wherever f states carry the current these values may be off by far more than their error bars. Any open shell's filling is the one in which the run settled, and wasn't compared with others. No power factor is given. Moments that heat has disordered would scatter the carriers and change their bands, which this calculation leaves out. The holes are so heavy that they may hop, and the Seebeck coefficient of a band then doesn't apply. The bands are taken as rigid, and as they are at 0 K. Whether the crystal can be doped so far, or survives these temperatures, isn't decided here.
